# Simulated properties of Ca2GaBr3O10, polymorph S6

The nominal charges in Ca2GaBr3O10 are Ca +2, Ga +1, Br +5 and O -2. A structure search gave the polymorphs and their orderings their names. “The learned potential” is the interatomic potential of that search. Our DFT code, like VASP, is a plane-wave DFT code. r²SCAN+EpsX is a hybrid whose share of exact exchange is set by the crystal's calculated ε∞. These logs supplement a report on the compound, whose other calculations supply the inputs that aren't derived here.

S6, an ordered state, as relaxed in r²SCAN+rVV10 with no U, in fractional coordinates:
P1; a 5.523, b 8.373, c 14.787, α 81.2, β 80.1, γ 71.1
Ca 0.836 0.048 0.931
Ca 0.343 0.338 0.138
Ca 0.226 0.379 0.920
Ca 0.505 0.708 0.930
Ga 0.007 0.724 0.072
Ga 0.382 0.976 0.073
Br 0.387 0.061 0.827
Br 0.045 0.735 0.828
Br 0.321 0.996 0.233
Br 0.743 0.394 0.834
Br 0.850 0.345 0.084
Br 0.989 0.641 0.233
O 0.503 0.443 0.358
O 0.753 0.019 0.448
O 0.299 0.375 0.597
O 0.823 0.157 0.623
O 0.055 0.263 0.393
O 0.777 0.520 0.524
O 0.190 0.179 0.450
O 0.898 0.598 0.469
O 0.240 0.793 0.533
O 0.582 0.742 0.685
O 0.304 0.779 0.452
O 0.675 0.833 0.628
O 0.279 0.445 0.665
O 0.012 0.084 0.662
O 0.550 0.340 0.303
O 0.752 0.965 0.377
O 0.147 0.903 0.028
O 0.691 0.814 0.028
O 0.452 0.171 0.021
O 0.263 0.550 0.021
Ca has 2 or 3 O at 2.27–2.52 Å; Ga has 3 O at 1.83–1.89 Å; O–O contacts of 1.21 Å.
By those neighbours, the Ca polyhedra share corners and edges with one another and form sheets; the Ga polyhedra share corners with one another and form chains; no two Br share an anion. All the bonds between cations and anions together form isolated groups and sheets.

A calculation below may use another cell or other axes, or relax the structure again.

## Magnetism of Ca2GaBr3O10, polymorph S6

These runs are our DFT code's, and start from VASP's structure. Unless another functional is named they are based on r²SCAN, with a Hubbard U where the polymorph has one.

These runs look for the magnetic ground state. They fix a Hubbard U, try several fillings of the open shells, and go on to compare spin orders where there are any to compare.

Starting structure, polymorph S6, as r²SCAN+rVV10 relaxed it
atoms  volume (Å³ an atom)
32     19.807

The state that goes on, after relaxation of the cell and atoms in r²SCAN+D4, polymorph S6
state    atoms  volume (Å³ an atom)  space group  E (eV)        gap (eV)  moments (μB)
start 1  32     20.491               P1           -42982.93924  2.102     O |m| 0.00 to 0.59

The primitive cell to which the supercells and wavevectors below refer, and its spins, polymorph S6
a =   5.5325  -0.0046  -0.0104  (Å; length 5.533)
b =   2.7180   7.9344   0.0474  (Å; length 8.387)
c =   2.6707   1.3225  14.9366  (Å; length 15.231)
element  fractional position   moment (μB)
O        0.5029 0.4542 0.3490  +0.59
O        0.7440 0.0056 0.4467  +0.57
O        0.2772 0.3804 0.6071  +0.57
O        0.8288 0.1577 0.6221  +0.57
O        0.0480 0.2541 0.3906  +0.57
O        0.7771 0.5299 0.5162  +0.57
O        0.2288 0.7929 0.5349  +0.58
O        0.6018 0.7306 0.6855  +0.57

Collinear spin orders in r²SCAN, polymorph S6, with each oxygen molecule as one spin at its centre: the lowest 14 of 58, each against parallel spins in its own supercell (rows of the matrix on the primitive cell)
supercell    spins             above parallel (meV a primitive cell)  gap (eV)
100/010/001  ududdddu          -26.525                                2.19
200/010/001  uduudduududduudd  -23.188                                2.17
200/010/001  dduudduuuudduudd  -22.580                                2.17
100/010/001  uduuddud          -22.550                                2.19
100/010/001  udduduud          -22.175                                2.17
200/010/001  duuuuduuuddddudd  -21.682                                2.17
100/020/001  duduuduuududdddd  -20.440                                2.17
100/010/001  udduuddu          -19.617                                2.14
200/010/001  duudduddddduuuuu  -19.482                                2.15
100/010/001  uuuuddud          -18.945                                2.17
200/010/001  ddduuduuuudddudd  -18.837                                2.15
100/020/001  dududdduuddduuud  -18.647                                2.13
100/010/001  uuuudddu          -18.094                                2.17
100/010/001  uddudddd          -18.060                                2.19

The lowest order after its own relaxation in r²SCAN+D4, polymorph S6
state         atoms  volume (Å³ an atom)  space group  E (eV)        gap (eV)  moments (μB)
lowest order  32     20.147               P1           -42983.01607  2.116     O |m| 0.00 to 0.59



Our DFT code, the lowest of the runs with spin–orbit coupling, polymorph S6. Fully relativistic potentials give this energy a zero of its own
Magnetization: |M| = 3.9996 μB,  M = (-3.9996, -0.0000, +0.0002) μB
E sigma→0 (E₀):  -42952.795445 eV

Our DFT code, high-frequency dielectric tensor by linear response in HSE06, polymorph S6, and the hybrid's share of exact exchange
  2.487    0.011    0.031
  0.011    2.485    0.012
  0.031    0.012    2.389
3 / trace = 3 / 7.360 = 0.408
Our DFT code warned that the k-mesh looks too coarse for this response.

On the structure relaxed in r2SCAN+EpsX+D4, polymorph S6 (32 atoms, P1, 20.334 Å³ an atom). The gaps are between the points of a coarse k-mesh, and so are upper limits
method and order                E (eV)        gap (eV)  net moment (μB)  moments (μB)
r2SCAN+EpsX+D4, lowest order    -42960.80736  6.592     -4.0             O |m| 0.00 to 0.59
r2SCAN+EpsX+D4, parallel spins  -42960.76658  6.43      16.0             O |m| 0.00 to 0.59
HSE06+D4, lowest order          -42879.59182  3.717     -4.0             O |m| 0.00 to 0.56

### Limits

An order is the lowest only among the collinear ones that were tried, and on the one state of the open shells that they started from. Any temperature is for classical spins with fitted couplings. For an open f shell that isn't half filled, those leave out the shell's large anisotropy, and the temperature is no prediction.

## Charges and bonding of Ca2GaBr3O10 in polymorph S6

It is one ordered structure, in space group P1.

Bader's analysis divides space at the surfaces across which the electron density has no gradient, so that each nucleus has a basin. The basins were found in the density of all electrons, rebuilt from the projector-augmented waves, with the weights of Yu and Trinkle in critic2. The smooth valence density was then added up in them, since a grid can't resolve the cusps at the nuclei.

The cell has 32 atoms, and these vectors in Å, which fix the axes x, y and z and all fractional coordinates: a₁ = (5.5234, -0.0012, -0.0279); a₂ = (2.7182, 7.9197, 0.0626); a₃ = (2.6191, 1.3692, 14.4887). The density is that of r²SCAN+rVV10 in VASP at 600 eV, on a 3×2×2 mesh of k-points, and is tabulated on a grid of 96×144×250 points. No Hubbard U is added. The spins are in the lowest collinear order that was found for a cell of 32 atoms, with opposed sublattices.

```
       N       E                     dE             d eps       ncg     rms          rms(c)
DAV:   1     0.329205723760E+04    0.32921E+04   -0.11026E+05  4736   0.172E+03
DAV:   2     0.232156890736E+03   -0.30599E+04   -0.29539E+04  6400   0.699E+02
DAV:   3    -0.339992831288E+03   -0.57215E+03   -0.55159E+03  7904   0.316E+02
DAV:   4    -0.386698027874E+03   -0.46705E+02   -0.43620E+02  8032   0.113E+02
DAV:   5    -0.390957466863E+03   -0.42594E+01   -0.39929E+01  8208   0.244E+01
DAV:   6    -0.391435155907E+03   -0.47769E+00   -0.46347E+00  8128   0.749E+00    0.317E+01
DAV:   7    -0.305972987410E+03    0.85462E+02   -0.20419E+01  7736   0.335E+01    0.230E+01
DAV:   8    -0.300688357247E+03    0.52846E+01   -0.43665E+01  8736   0.331E+01    0.187E+01
DAV:   9    -0.301419118410E+03   -0.73076E+00   -0.57034E+00  7216   0.102E+01    0.168E+01
DAV:  10    -0.301163543517E+03    0.25557E+00   -0.57810E+00  8016   0.149E+01    0.103E+01
DAV:  11    -0.300877135904E+03    0.28641E+00   -0.33405E+00  7024   0.754E+00    0.558E+00
DAV:  12    -0.300679483832E+03    0.19765E+00   -0.48899E-01  8496   0.387E+00    0.414E+00
DAV:  13    -0.300533068553E+03    0.14642E+00   -0.42863E-01  8920   0.308E+00    0.227E+00
DAV:  14    -0.300488948943E+03    0.44120E-01   -0.62364E-02  7736   0.130E+00    0.152E+00
DAV:  15    -0.300405583605E+03    0.83365E-01   -0.15200E-01  8400   0.293E+00    0.669E-01
DAV:  16    -0.300405480050E+03    0.10356E-03   -0.67098E-02  7168   0.980E-01    0.700E-01
DAV:  17    -0.300377231032E+03    0.28249E-01   -0.30836E-02  7544   0.964E-01    0.568E-01
DAV:  18    -0.300371612719E+03    0.56183E-02   -0.17424E-02  8144   0.867E-01    0.686E-01
DAV:  19    -0.300369628064E+03    0.19847E-02   -0.87235E-03  7928   0.484E-01    0.560E-01
DAV:  20    -0.300365707230E+03    0.39208E-02   -0.99594E-03  7944   0.532E-01    0.287E-01
DAV:  21    -0.300365692931E+03    0.14299E-04   -0.21680E-03  7552   0.195E-01    0.203E-01
DAV:  22    -0.300365487513E+03    0.20542E-03   -0.13022E-03  7456   0.186E-01    0.847E-02
DAV:  23    -0.300365539162E+03   -0.51649E-04   -0.42355E-04  7936   0.106E-01    0.511E-02
DAV:  24    -0.300365527786E+03    0.11376E-04   -0.34016E-05  5520   0.353E-02    0.414E-02
DAV:  25    -0.300365518718E+03    0.90682E-05   -0.32938E-05  5264   0.284E-02
   1 F= -.30036552E+03 E0= -.30036552E+03  d E =-.178647E-40  mag=    -4.0000
```

This is critic2's table, with the atoms in order of atomic number. Volumes are in bohr³, each of 0.14818 Å³. The last column has the valence electrons in each basin, and the columns cp, ncp and mult, which label the sites, aren't used. Nor are Pop and Lap, the sums of the whole density and its Laplacian, which the cusps spoil.

```
* Integrated atomic properties
# Integrable properties 1 to 4
# Id   cp   ncp   Name  Z   mult     Volume            Pop             Lap          electrons
  1    1    1      O    8   --   1.20490828E+02  7.94091130E+00 -2.28986191E-02  5.95565675E+00
  2    2    2      O    8   --   1.11328348E+02  8.04381159E+00  2.33602986E-01  6.00728319E+00
  3    3    3      O    8   --   1.22512333E+02  8.01395429E+00 -4.74655463E-03  5.99996891E+00
  4    4    4      O    8   --   1.14359485E+02  8.00985560E+00 -4.75503741E-01  6.00504835E+00
  5    5    5      O    8   --   1.05597099E+02  8.03068560E+00 -2.31021723E-02  6.02292303E+00
  6    6    6      O    8   --   1.11931090E+02  8.00203662E+00  7.18689148E-03  5.99878214E+00
  7    7    7      O    8   --   1.09286949E+02  7.97121757E+00  2.30380887E-01  5.98877847E+00
  8    8    8      O    8   --   1.10268846E+02  7.99715308E+00  1.13300496E-01  6.00634599E+00
  9    9    9      O    8   --   1.12519658E+02  7.99763821E+00 -3.19597123E-02  5.99631474E+00
  10   10   10     O    8   --   1.08897907E+02  8.03667440E+00  4.46524422E-02  6.02298010E+00
  11   11   11     O    8   --   1.14463742E+02  8.04843741E+00 -8.20927264E-02  6.00740366E+00
  12   12   12     O    8   --   1.16156318E+02  8.04864711E+00  2.40203964E-01  6.00069730E+00
  13   13   13     O    8   --   1.19869126E+02  8.04191881E+00  8.84637693E-02  6.01475022E+00
  14   14   14     O    8   --   1.17538664E+02  8.00736131E+00 -5.60327836E-02  6.01174347E+00
  15   15   15     O    8   --   1.08448903E+02  8.10306541E+00 -4.83487888E-02  6.06849676E+00
  16   16   16     O    8   --   1.12001174E+02  8.02540822E+00  5.42843259E-04  6.00605951E+00
  17   17   17     O    8   --   1.05753329E+02  9.43399676E+00 -8.89960702E-02  7.35890771E+00
  18   18   18     O    8   --   1.05393047E+02  9.35724684E+00 -1.18954491E-01  7.35678651E+00
  19   19   19     O    8   --   9.86560314E+01  9.37395241E+00 -1.03567516E+00  7.38470638E+00
  20   20   20     O    8   --   9.95604263E+01  9.39651192E+00 -2.59022657E-01  7.38542654E+00
  21   21   21     Ca   20  --   8.95465595E+01  1.96217968E+01 -3.97982813E-01  8.41168803E+00
  22   22   22     Ca   20  --   9.11133468E+01  1.81481606E+01  3.37692444E-01  8.43014153E+00
  23   23   23     Ca   20  --   8.91223914E+01  1.81425760E+01  1.35243023E-02  8.43644486E+00
  24   24   24     Ca   20  --   8.96403581E+01  1.79544717E+01  4.91389663E-02  8.41113359E+00
  25   25   25     Ga   31  --   6.70583312E+01  2.93418038E+01 -1.78460526E-01  1.12333163E+01
  26   26   26     Ga   31  --   6.75355689E+01  2.83233033E+01  1.89213102E-01  1.12374581E+01
  27   27   27     Br   35  --   2.48578840E+02  3.73865199E+01  1.41204205E+00  7.77272679E+00
  28   28   28     Br   35  --   2.47266897E+02  3.81241623E+01  2.04227844E-01  7.76807049E+00
  29   29   29     Br   35  --   2.79534777E+02  3.48775767E+01 -6.52759286E-01  7.57117071E+00
  30   30   30     Br   35  --   2.53444772E+02  3.45221708E+01  3.87280247E-01  7.77521297E+00
  31   31   31     Br   35  --   2.48766975E+02  3.46431090E+01 -3.88783644E-02  7.77734887E+00
  32   32   32     Br   35  --   2.80710602E+02  3.50986154E+01 -3.60387643E-02  7.57622855E+00
------------------------------------------------------------------------------------------------
  Sum                            4.27735272E+03  5.12064751E+02 -1.58748015E-12  2.28000000E+02
```

critic2 took 15.3 s, reading the grids included, with 16 threads (AMD EPYC).

The basins hold 228.000 of the cell's 228 valence electrons, and fill 633.84 of its 633.84 Å³. An atom's charge is the valence count that the calculation gives it, less the electrons N in its basin. Its radius is that of a sphere of the basin's volume.

The moments are sums of VASP's spin density in soft-edged spheres round the atoms, as large as can be without overlapping (radii O 0.55 Å). They miss the spin between the spheres, so they can lie below VASP's projected moments.

| Site | Atoms | Fractional position | Valence | N | Charge (e) | Volume (Å³) | Radius (Å) | Moment in a sphere (μB) |
| --- | --- | --- | --- | --- | --- | --- | --- | --- |
| Ca1 | 1 | 0.836 0.048 0.931 | 10 | 8.412 | +1.588 | 13.27 | 1.47 | 0.00 |
| Ca2 | 1 | 0.343 0.338 0.138 | 10 | 8.430 | +1.570 | 13.50 | 1.48 | 0.00 |
| Ca3 | 1 | 0.226 0.379 0.920 | 10 | 8.436 | +1.564 | 13.21 | 1.47 | 0.00 |
| Ca4 | 1 | 0.505 0.708 0.930 | 10 | 8.411 | +1.589 | 13.28 | 1.47 | 0.00 |
| Ga1 | 1 | 0.007 0.724 0.072 | 13 | 11.233 | +1.767 | 9.94 | 1.33 | 0.00 |
| Ga2 | 1 | 0.382 0.976 0.073 | 13 | 11.238 | +1.762 | 10.01 | 1.34 | 0.00 |
| Br1 | 1 | 0.387 0.061 0.827 | 7 | 7.773 | -0.773 | 36.84 | 2.06 | 0.00 |
| Br2 | 1 | 0.045 0.735 0.828 | 7 | 7.768 | -0.768 | 36.64 | 2.06 | 0.00 |
| Br3 | 1 | 0.321 0.996 0.233 | 7 | 7.571 | -0.571 | 41.42 | 2.15 | -0.01 |
| Br4 | 1 | 0.743 0.394 0.834 | 7 | 7.775 | -0.775 | 37.56 | 2.08 | 0.00 |
| Br5 | 1 | 0.850 0.345 0.084 | 7 | 7.777 | -0.777 | 36.86 | 2.06 | 0.00 |
| Br6 | 1 | 0.989 0.641 0.233 | 7 | 7.576 | -0.576 | 41.60 | 2.15 | 0.00 |
| O1 | 1 | 0.503 0.443 0.358 | 6 | 5.956 | +0.044 | 17.85 | 1.62 | +0.60 |
| O2 | 1 | 0.753 0.019 0.448 | 6 | 6.007 | -0.007 | 16.50 | 1.58 | -0.58 |
| O3 | 1 | 0.299 0.375 0.597 | 6 | 6.000 | 0.000 | 18.15 | 1.63 | +0.58 |
| O4 | 1 | 0.823 0.157 0.623 | 6 | 6.005 | -0.005 | 16.95 | 1.59 | -0.58 |
| O5 | 1 | 0.055 0.263 0.393 | 6 | 6.023 | -0.023 | 15.65 | 1.55 | -0.57 |
| O6 | 1 | 0.777 0.520 0.524 | 6 | 5.999 | +0.001 | 16.59 | 1.58 | -0.58 |
| O7 | 1 | 0.190 0.179 0.450 | 6 | 5.989 | +0.011 | 16.19 | 1.57 | -0.59 |
| O8 | 1 | 0.898 0.598 0.469 | 6 | 6.006 | -0.006 | 16.34 | 1.57 | -0.58 |
| O9 | 1 | 0.240 0.793 0.533 | 6 | 5.996 | +0.004 | 16.67 | 1.58 | -0.58 |
| O10 | 1 | 0.582 0.742 0.685 | 6 | 6.023 | -0.023 | 16.14 | 1.57 | +0.57 |
| O11 | 1 | 0.304 0.779 0.452 | 6 | 6.007 | -0.007 | 16.96 | 1.59 | -0.58 |
| O12 | 1 | 0.675 0.833 0.628 | 6 | 6.001 | -0.001 | 17.21 | 1.60 | +0.58 |
| O13 | 1 | 0.279 0.445 0.665 | 6 | 6.015 | -0.015 | 17.76 | 1.62 | +0.58 |
| O14 | 1 | 0.012 0.084 0.662 | 6 | 6.012 | -0.012 | 17.42 | 1.61 | -0.58 |
| O15 | 1 | 0.550 0.340 0.303 | 6 | 6.069 | -0.069 | 16.07 | 1.57 | +0.55 |
| O16 | 1 | 0.752 0.965 0.377 | 6 | 6.006 | -0.006 | 16.60 | 1.58 | -0.58 |
| O17 | 1 | 0.147 0.903 0.028 | 6 | 7.359 | -1.359 | 15.67 | 1.55 | 0.00 |
| O18 | 1 | 0.691 0.814 0.028 | 6 | 7.357 | -1.357 | 15.62 | 1.55 | 0.00 |
| O19 | 1 | 0.452 0.171 0.021 | 6 | 7.385 | -1.385 | 14.62 | 1.52 | 0.00 |
| O20 | 1 | 0.263 0.550 0.021 | 6 | 7.385 | -1.385 | 14.75 | 1.52 | 0.00 |

For an error bar the charges were found again in r²SCAN with lighter settings: 500 eV, a 2×2×1 mesh, a grid of 80×120×216 points and no rVV10.

```
* Integrated atomic properties
# Integrable properties 1 to 4
# Id   cp   ncp   Name  Z   mult     Volume            Pop             Lap          electrons
  1    1    1      O    8   --   1.20234872E+02  7.93866197E+00 -1.46501335E-01  5.95468687E+00
  2    2    2      O    8   --   1.11264781E+02  7.99572180E+00 -1.39868412E-01  6.00693163E+00
  3    3    3      O    8   --   1.22536983E+02  8.18247442E+00 -6.47196621E-02  6.00116014E+00
  4    4    4      O    8   --   1.14126331E+02  8.00184915E+00  2.05707935E-01  6.00550639E+00
  5    5    5      O    8   --   1.06042472E+02  7.99683922E+00 -2.56159528E-02  6.02307160E+00
  6    6    6      O    8   --   1.11841036E+02  7.97993949E+00  9.73318405E-02  5.99879853E+00
  7    7    7      O    8   --   1.09281141E+02  7.96728285E+00  6.86803659E-02  5.98943523E+00
  8    8    8      O    8   --   1.10414107E+02  7.98651062E+00  1.78276732E-01  6.00689558E+00
  9    9    9      O    8   --   1.12539495E+02  8.00963349E+00  2.69165136E-03  5.99582518E+00
  10   10   10     O    8   --   1.09052371E+02  8.03522289E+00  1.02369449E-01  6.02395517E+00
  11   11   11     O    8   --   1.14410189E+02  7.96019431E+00 -4.62008114E-02  6.00794216E+00
  12   12   12     O    8   --   1.16184665E+02  8.07294005E+00 -1.02978629E-01  6.00034278E+00
  13   13   13     O    8   --   1.20074032E+02  7.96965648E+00  6.57546566E-02  6.01373815E+00
  14   14   14     O    8   --   1.17588571E+02  8.19051974E+00  2.52482945E-01  6.01124016E+00
  15   15   15     O    8   --   1.08522887E+02  8.06065793E+00  1.17474861E-01  6.06844737E+00
  16   16   16     O    8   --   1.11806642E+02  7.99929313E+00  2.39622601E-01  6.00603031E+00
  17   17   17     O    8   --   1.05454916E+02  9.38227378E+00 -6.82751702E-02  7.35580632E+00
  18   18   18     O    8   --   1.05126765E+02  9.37722830E+00  2.49803742E-01  7.35380565E+00
  19   19   19     O    8   --   9.84765285E+01  9.34306276E+00 -2.61896833E-01  7.38310772E+00
  20   20   20     O    8   --   9.93460096E+01  9.38995198E+00  5.27607264E-02  7.38366536E+00
  21   21   21     Ca   20  --   8.96063540E+01  1.90063154E+01 -1.21642226E+00  8.41169490E+00
  22   22   22     Ca   20  --   9.11999506E+01  1.77981161E+01  2.60346630E-02  8.42929262E+00
  23   23   23     Ca   20  --   8.92018535E+01  1.78133761E+01  3.26657698E-01  8.43667818E+00
  24   24   24     Ca   20  --   8.96730409E+01  1.84567671E+01 -2.36690439E-01  8.41103690E+00
  25   25   25     Ga   31  --   6.72768613E+01  2.78937401E+01  3.31749585E-01  1.12383607E+01
  26   26   26     Ga   31  --   6.78379681E+01  2.80561340E+01 -1.44745391E-01  1.12427334E+01
  27   27   27     Br   35  --   2.48546804E+02  3.48971296E+01  1.03610434E+00  7.77284346E+00
  28   28   28     Br   35  --   2.47162410E+02  3.48033200E+01  1.38255880E-01  7.76824840E+00
  29   29   29     Br   35  --   2.79873050E+02  3.40757343E+01  8.91720649E-02  7.57096501E+00
  30   30   30     Br   35  --   2.53490423E+02  3.44333079E+01 -3.89820447E-02  7.77480027E+00
  31   31   31     Br   35  --   2.48497442E+02  3.48842284E+01 -2.62736853E-01  7.77745215E+00
  32   32   32     Br   35  --   2.80661771E+02  3.71387109E+01 -8.25297947E-01  7.57550212E+00
------------------------------------------------------------------------------------------------
  Sum                            4.27735272E+03  5.05096794E+02 -6.01607653E-12  2.28000000E+02
```

critic2 took 6.7 s, reading the grids included, with 16 threads (AMD EPYC).

Then they were found with those settings in the hybrid HSE06.

```
       N       E                     dE             d eps       ncg     rms          rms(c)
DAV:   1    -0.227360699987E+03   -0.22736E+03   -0.28924E+00  3244   0.158E+01    0.290E+00
DAV:   2    -0.227428720549E+03   -0.68021E-01   -0.52022E-01  3120   0.421E+00    0.263E+00
DAV:   3    -0.227433779156E+03   -0.50586E-02   -0.43796E-02  3196   0.106E+00    0.226E+00
DAV:   4    -0.227433200935E+03    0.57822E-03   -0.32546E-03  2184   0.412E-01    0.178E+00
DAV:   5    -0.227432926571E+03    0.27436E-03   -0.25476E-03  1880   0.298E-01    0.136E+00
DAV:   6    -0.227432964100E+03   -0.37529E-04   -0.11870E-03  1428   0.230E-01    0.105E+00
DAV:   7    -0.227433013634E+03   -0.49534E-04   -0.66153E-04  1248   0.207E-01    0.798E-01
DAV:   8    -0.227433055301E+03   -0.41667E-04   -0.48550E-04  1200   0.186E-01    0.603E-01
DAV:   9    -0.227433092357E+03   -0.37056E-04   -0.39931E-04  1124   0.170E-01    0.461E-01
DAV:  10    -0.227433124774E+03   -0.32417E-04   -0.35875E-04  1136   0.155E-01    0.361E-01
DAV:  11    -0.227433149256E+03   -0.24482E-04   -0.26173E-04  1120   0.136E-01    0.279E-01
DAV:  12    -0.227433166780E+03   -0.17524E-04   -0.20839E-04  1136   0.123E-01    0.215E-01
DAV:  13    -0.227433179703E+03   -0.12923E-04   -0.16727E-04  1120   0.105E-01    0.169E-01
DAV:  14    -0.227433188801E+03   -0.90974E-05   -0.13261E-04  1120   0.970E-02
   1 F= -.22743319E+03 E0= -.22743319E+03  d E =-.939500E-42  mag=    -4.0000
```

```
* Integrated atomic properties
# Integrable properties 1 to 4
# Id   cp   ncp   Name  Z   mult     Volume            Pop             Lap          electrons
  1    1    1      O    8   --   1.20361699E+02  7.93656111E+00 -1.35890581E-01  5.95340441E+00
  2    2    2      O    8   --   1.11265633E+02  7.99546240E+00 -1.39265174E-01  6.00691186E+00
  3    3    3      O    8   --   1.22642677E+02  8.18255429E+00 -3.77772891E-02  6.00141155E+00
  4    4    4      O    8   --   1.14161128E+02  8.00169001E+00  1.85148396E-01  6.00555801E+00
  5    5    5      O    8   --   1.06057992E+02  7.99682942E+00 -4.34121419E-02  6.02354284E+00
  6    6    6      O    8   --   1.11822001E+02  7.97994335E+00  9.59503024E-02  5.99889197E+00
  7    7    7      O    8   --   1.09278399E+02  7.96678486E+00  7.05709337E-02  5.98931553E+00
  8    8    8      O    8   --   1.10389589E+02  7.98648524E+00  1.73042622E-01  6.00696019E+00
  9    9    9      O    8   --   1.12560333E+02  8.00937416E+00  1.78480018E-03  5.99559971E+00
  10   10   10     O    8   --   1.09127029E+02  8.03541586E+00  9.49225268E-02  6.02437647E+00
  11   11   11     O    8   --   1.14511160E+02  7.96052398E+00 -3.66681522E-02  6.00832219E+00
  12   12   12     O    8   --   1.16243707E+02  8.07257697E+00 -1.05639442E-01  5.99998674E+00
  13   13   13     O    8   --   1.20262445E+02  7.96930567E+00  5.85022198E-02  6.01380159E+00
  14   14   14     O    8   --   1.17695096E+02  8.19009563E+00  2.20091699E-01  6.01127665E+00
  15   15   15     O    8   --   1.08591590E+02  8.05946091E+00  1.12001184E-01  6.06820896E+00
  16   16   16     O    8   --   1.11886667E+02  7.99899795E+00  2.24970524E-01  6.00616660E+00
  17   17   17     O    8   --   1.05794777E+02  9.39782867E+00 -7.03397458E-02  7.37045106E+00
  18   18   18     O    8   --   1.05478517E+02  9.39292605E+00  2.62428220E-01  7.36860472E+00
  19   19   19     O    8   --   9.88403280E+01  9.36352565E+00 -2.98522362E-01  7.40318442E+00
  20   20   20     O    8   --   9.97095608E+01  9.41029573E+00  6.41289003E-02  7.40362963E+00
  21   21   21     Ca   20  --   8.93118157E+01  1.89922513E+01 -1.18684034E+00  8.39741856E+00
  22   22   22     Ca   20  --   9.09307172E+01  1.77843331E+01  2.34206846E-02  8.41556879E+00
  23   23   23     Ca   20  --   8.89411187E+01  1.78005184E+01  3.34225707E-01  8.42364648E+00
  24   24   24     Ca   20  --   8.93899299E+01  1.84426906E+01 -2.24588520E-01  8.39680091E+00
  25   25   25     Ga   31  --   6.61701912E+01  2.78698400E+01  1.49420474E-01  1.12148312E+01
  26   26   26     Ga   31  --   6.67396327E+01  2.80323783E+01 -1.54479652E-01  1.12193389E+01
  27   27   27     Br   35  --   2.48489909E+02  3.49013806E+01  1.03490270E+00  7.77606071E+00
  28   28   28     Br   35  --   2.47121581E+02  3.48080601E+01  1.60318852E-01  7.77188102E+00
  29   29   29     Br   35  --   2.80243038E+02  3.40845945E+01  1.23787399E-01  7.58029520E+00
  30   30   30     Br   35  --   2.53437281E+02  3.44372408E+01 -1.60772563E-02  7.77796136E+00
  31   31   31     Br   35  --   2.48829367E+02  3.48897531E+01 -1.19800922E-01  7.78207258E+00
  32   32   32     Br   35  --   2.81067812E+02  3.71470718E+01 -8.20316560E-01  7.58451951E+00
------------------------------------------------------------------------------------------------
  Sum                            4.27735272E+03  5.05096751E+02 -1.84818827E-12  2.28000000E+02
```

The error bar is the root of the sum of the squares of the two changes in each element's mean. It covers the settings and the choice between these two functionals, and not the choice of how to divide space.

| Element | First run (e) | Lighter settings (e) | HSE06 (e) | ± |
| --- | --- | --- | --- | --- |
| Ca | +1.578 | +1.578 | +1.592 | 0.014 |
| Ga | +1.765 | +1.759 | +1.783 | 0.024 |
| Br | -0.707 | -0.707 | -0.712 | 0.006 |
| O | -0.280 | -0.280 | -0.283 | 0.004 |

Hirshfeld's rule divides space otherwise. It shares the density at each point among the atoms in proportion to their free, neutral densities, and usually gives smaller charges. Here it was applied to the smooth valence density of the first run.

```
* Integrated atomic properties
# Integrable properties 1 to 4
# Id   cp   ncp   Name  Z   mult     Volume            Pop             Lap          electrons
  1    1    1      O    8   --   1.18011012E+02  7.93958194E+00 -4.89968617E-02  5.95438990E+00
  2    2    2      O    8   --   1.10609015E+02  8.04020215E+00 -1.87037562E-02  6.00366483E+00
  3    3    3      O    8   --   1.21430438E+02  8.01098973E+00 -1.94957796E-02  5.99701016E+00
  4    4    4      O    8   --   1.13453436E+02  8.00307030E+00 -4.71323543E-02  5.99825896E+00
  5    5    5      O    8   --   1.00965324E+02  8.00209918E+00 -1.36397945E-01  5.99432870E+00
  6    6    6      O    8   --   1.12112840E+02  8.00211608E+00 -8.41834911E-03  5.99885859E+00
  7    7    7      O    8   --   1.09070571E+02  7.97024217E+00 -2.34424464E-02  5.98781265E+00
  8    8    8      O    8   --   1.08902967E+02  7.99189680E+00 -2.91519565E-02  6.00106722E+00
  9    9    9      O    8   --   1.12494890E+02  7.99848116E+00 -1.24350208E-03  5.99715639E+00
  10   10   10     O    8   --   1.03310119E+02  7.99521427E+00 -2.24000397E-01  5.98149045E+00
  11   11   11     O    8   --   1.13477758E+02  8.04255025E+00 -3.68243325E-02  6.00149156E+00
  12   12   12     O    8   --   1.13896739E+02  8.04457386E+00 -3.90530356E-02  5.99661846E+00
  13   13   13     O    8   --   1.12507787E+02  8.00804958E+00 -1.78221900E-01  5.98088219E+00
  14   14   14     O    8   --   1.12120835E+02  7.98358790E+00 -1.32199416E-01  5.98795903E+00
  15   15   15     O    8   --   9.55217203E+01  8.00027239E+00 -4.43395440E-01  5.96584359E+00
  16   16   16     O    8   --   1.09218616E+02  8.01629896E+00 -7.42753982E-02  5.99691978E+00
  17   17   17     O    8   --   5.79552776E+01  8.43583663E+00 -2.42384727E+00  6.35537785E+00
  18   18   18     O    8   --   5.80234774E+01  8.36165160E+00 -2.42212550E+00  6.35586250E+00
  19   19   19     O    8   --   5.75162445E+01  8.41441069E+00 -2.42489596E+00  6.42270544E+00
  20   20   20     O    8   --   5.77451642E+01  8.43596576E+00 -2.42366589E+00  6.42246617E+00
  21   21   21     Ca   20  --   1.87954472E+02  2.09329653E+01  3.29134675E+00  9.69967577E+00
  22   22   22     Ca   20  --   2.22319339E+02  1.94671906E+01  3.40325230E+00  9.72369600E+00
  23   23   23     Ca   20  --   1.86823316E+02  1.94561664E+01  3.11989891E+00  9.72379968E+00
  24   24   24     Ca   20  --   1.85535496E+02  1.92659176E+01  3.33486467E+00  9.69961263E+00
  25   25   25     Ga   31  --   1.37124671E+02  3.06633466E+01  2.33596312E+00  1.25623777E+01
  26   26   26     Ga   31  --   1.37106013E+02  2.96424587E+01  2.34703761E+00  1.25641540E+01
  27   27   27     Br   35  --   1.94244793E+02  3.67223302E+01 -1.27271443E+00  7.12597160E+00
  28   28   28     Br   35  --   1.93849702E+02  3.74608205E+01 -1.27033332E+00  7.12221832E+00
  29   29   29     Br   35  --   2.29587707E+02  3.44048603E+01 -6.45172247E-01  7.10949286E+00
  30   30   30     Br   35  --   1.95959446E+02  3.38237246E+01 -1.34436438E+00  7.09632504E+00
  31   31   31     Br   35  --   1.76257214E+02  3.39024120E+01 -1.49211545E+00  7.05848600E+00
  32   32   32     Br   35  --   2.32246320E+02  3.46254668E+01 -6.52176043E-01  7.11402655E+00
------------------------------------------------------------------------------------------------
  Sum                            4.27735272E+03  5.12064751E+02  8.09000089E-10  2.28000000E+02
```

critic2 took 23.4 s, reading the grids included, with 16 threads (AMD EPYC).

| Element | Valence | Mean N | Hirshfeld charge (e) | Bader charge (e) |
| --- | --- | --- | --- | --- |
| Ca | 10 | 9.712 | +0.288 | +1.578 |
| Ga | 13 | 12.563 | +0.437 | +1.765 |
| Br | 7 | 7.104 | -0.104 | -0.707 |
| O | 6 | 6.070 | -0.070 | -0.280 |

The nominal charges are oxidation states that were assumed with the composition, and not calculated, so they need not be this structure's. Against them the mean Bader charges are Ca +1.58 for +2 (79%), Ga +1.76 for +1 (176%), Br -0.71 for +5 (the opposite sign) and O -0.28 for -2 (14%).

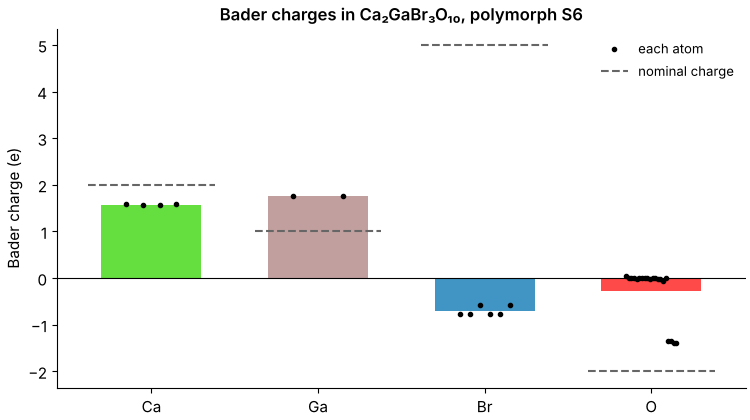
The Bader charge of each atom (dots) and each element's mean (bars), with the assumed nominal charges (dashed).

Neighbours are pairs with no third atom in the sphere that they span, and within 1.2 times either atom's nearest distance, with each distance scaled by the two covalent radii. A contact with under a fifth of the density of the densest one between the same elements is left out, as is one whose line dips twice. Along each pair's straight line the density of all electrons was interpolated, and its least value found. That lies close to the bond critical point of an unbent bond. It is low where closed shells touch, and higher where electrons are shared. Its place divides the distance into two radii.

| Pair | Distance (Å) | In the cell | Least density (e/Å³) | First radius (Å) | Second radius (Å) |
| --- | --- | --- | --- | --- | --- |
| O1–O15 | 1.208 | 1 | 3.736 | 0.60 | 0.60 |
| O5–O7 | 1.208 | 1 | 3.732 | 0.60 | 0.60 |
| O10–O12 | 1.208 | 1 | 3.740 | 0.60 | 0.60 |
| O6–O8 | 1.209 | 1 | 3.731 | 0.60 | 0.60 |
| O11–O9 | 1.209 | 1 | 3.728 | 0.60 | 0.60 |
| O13–O3 | 1.209 | 1 | 3.730 | 0.60 | 0.60 |
| O14–O4 | 1.209 | 1 | 3.733 | 0.60 | 0.60 |
| O16–O2 | 1.209 | 1 | 3.725 | 0.60 | 0.60 |
| Ga2–O19 | 1.826 | 1 | 0.878 | 0.88 | 0.95 |
| Ga1–O20 | 1.828 | 1 | 0.874 | 0.88 | 0.95 |
| Ga2–O17 | 1.848 | 1 | 0.818 | 0.89 | 0.96 |
| Ga1–O18 | 1.850 | 1 | 0.816 | 0.89 | 0.96 |
| Ga1–O17 | 1.884 | 1 | 0.748 | 0.90 | 0.98 |
| Ga2–O18 | 1.886 | 1 | 0.746 | 0.91 | 0.98 |
| Ga2–Br3 | 2.357 | 1 | 0.525 | 1.04 | 1.32 |
| Ga1–Br6 | 2.362 | 1 | 0.520 | 1.04 | 1.32 |
| Ca2–O20 | 2.267 | 1 | 0.342 | 1.13 | 1.13 |
| Ca2–O19 | 2.268 | 1 | 0.341 | 1.13 | 1.13 |
| Ca3–O20 | 2.295 | 1 | 0.312 | 1.15 | 1.15 |
| Ca3–O19 | 2.296 | 1 | 0.311 | 1.15 | 1.15 |
| Ca1–O19 | 2.309 | 1 | 0.309 | 1.15 | 1.15 |
| Ca4–O20 | 2.312 | 1 | 0.306 | 1.16 | 1.16 |
| Ca1–O17 | 2.336 | 1 | 0.278 | 1.17 | 1.17 |
| Ca4–O18 | 2.338 | 1 | 0.276 | 1.17 | 1.17 |
| Ca1–O18 | 2.510 | 1 | 0.192 | 1.23 | 1.28 |
| Ca4–O17 | 2.515 | 1 | 0.190 | 1.23 | 1.28 |
| Ca2–Br5 | 2.794 | 1 | 0.196 | 1.26 | 1.54 |
| Ca2–Br5 | 2.942 | 1 | 0.144 | 1.29 | 1.65 |
| Ca3–Br4 | 2.955 | 1 | 0.145 | 1.30 | 1.65 |
| Ca3–Br5 | 2.958 | 1 | 0.137 | 1.30 | 1.66 |
| Ca1–Br4 | 2.960 | 1 | 0.145 | 1.30 | 1.66 |
| Ca3–Br1 | 2.982 | 1 | 0.139 | 1.31 | 1.67 |
| Ca4–Br4 | 2.984 | 1 | 0.137 | 1.31 | 1.67 |
| Ca3–Br2 | 3.003 | 1 | 0.133 | 1.32 | 1.68 |
| Ca2–Br3 | 3.025 | 1 | 0.129 | 1.33 | 1.69 |
| Ca2–Br6 | 3.028 | 1 | 0.128 | 1.33 | 1.70 |
| Ca4–Br1 | 3.033 | 1 | 0.125 | 1.33 | 1.70 |
| Ca1–Br2 | 3.034 | 1 | 0.124 | 1.33 | 1.70 |
| Ca1–Br1 | 3.101 | 1 | 0.109 | 1.36 | 1.74 |
| Ca4–Br2 | 3.102 | 1 | 0.108 | 1.36 | 1.74 |
| Ca3–Br4 | 3.104 | 1 | 0.105 | 1.37 | 1.74 |
| Ca4–Br2 | 3.159 | 1 | 0.096 | 1.39 | 1.77 |
| Ca1–Br1 | 3.197 | 1 | 0.089 | 1.41 | 1.79 |
| Ca1–Ca3 | 3.992 | 1 | 0.028 | 1.92 | 2.08 |
| Ca3–Ca4 | 4.034 | 1 | 0.028 | 2.10 | 1.94 |

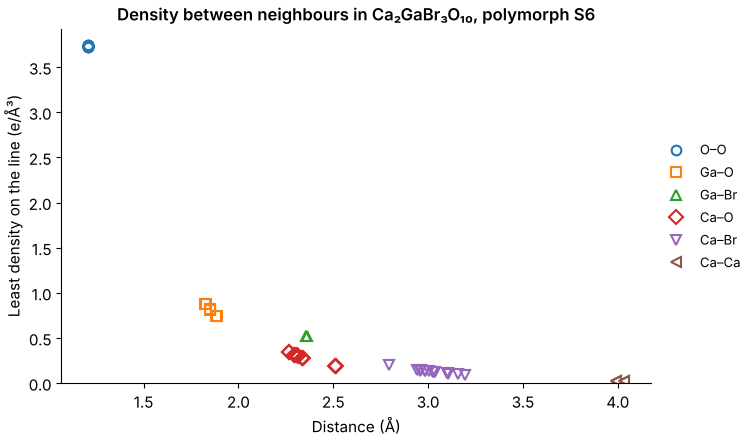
The least electron density on the straight line between each pair of neighbours, against their distance.

This is the density in e/Å³ along the densest contact of each pair of elements, against the share of the way from the first atom to the second.

| Share | O–O, 1.21 Å | Ga–O, 1.83 Å | Ga–Br, 2.36 Å | Ca–O, 2.27 Å | Ca–Br, 2.79 Å | Ca–Ca, 4.03 Å |
| --- | --- | --- | --- | --- | --- | --- |
| 0.15 | 15.2 | 54.2 | 28.9 | 7.84 | 5.8 | 3.08 |
| 0.20 | 7.24 | 26.2 | 9.65 | 5.3 | 3.76 | 1.05 |
| 0.25 | 5.61 | 11.1 | 3.27 | 3.6 | 1.93 | 0.317 |
| 0.30 | 4.93 | 4.69 | 1.33 | 2.1 | 0.893 | 0.102 |
| 0.35 | 4.42 | 2.19 | 0.733 | 1.14 | 0.42 | 0.0452 |
| 0.40 | 4.04 | 1.24 | 0.552 | 0.633 | 0.237 | 0.0315 |
| 0.45 | 3.82 | 0.926 | 0.528 | 0.403 | 0.196 | 0.0283 |
| 0.50 | 3.74 | 0.886 | 0.585 | 0.342 | 0.231 | 0.0277 |
| 0.55 | 3.82 | 1.02 | 0.705 | 0.394 | 0.323 | 0.0278 |
| 0.60 | 4.04 | 1.31 | 0.888 | 0.551 | 0.479 | 0.0305 |
| 0.65 | 4.41 | 1.79 | 1.15 | 0.856 | 0.725 | 0.0441 |
| 0.70 | 4.92 | 2.51 | 1.54 | 1.4 | 1.08 | 0.101 |
| 0.75 | 5.6 | 3.55 | 2.53 | 2.32 | 1.62 | 0.317 |
| 0.80 | 7.22 | 4.9 | 6.82 | 3.8 | 3.17 | 1.05 |
| 0.85 | 15.2 | 6.68 | 27.1 | 5.87 | 12.3 | 3.08 |

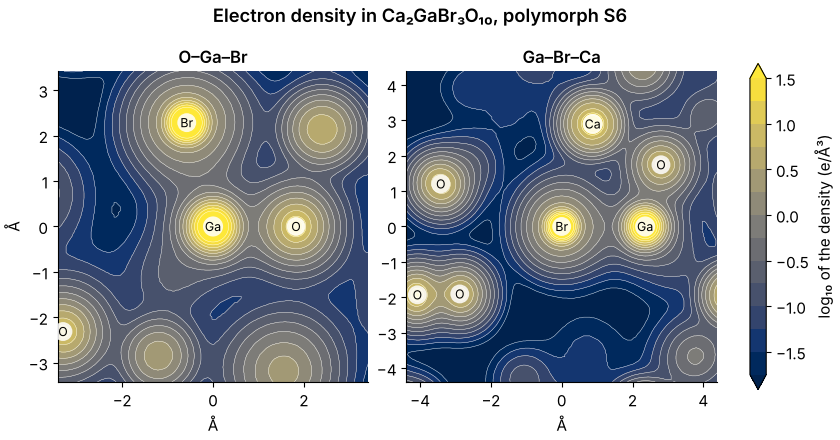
The density of all electrons in planes through O–Ga–Br and Ga–Br–Ca, with contours a quarter of a decade apart. Atoms within 0.35 Å of a plane are labelled.

The electron localisation function, ELF, is near 1 where electrons pair, 0.5 in a uniform gas, and near 0 between closed shells. It was found from the smooth valence orbitals, as the mean of the two spins', on a grid of 36×50×90 points, so it is only qualitative near a nucleus, and means nothing inside the cores. These are its values along the same lines.

| Share | O–O | Ga–O | Ga–Br | Ca–O | Ca–Br | Ca–Ca |
| --- | --- | --- | --- | --- | --- | --- |
| 0.25 | 0.48 | 0.04 | 0.13 | 0.86 | 0.85 | 0.48 |
| 0.30 | 0.59 | 0.10 | 0.18 | 0.84 | 0.71 | 0.08 |
| 0.35 | 0.69 | 0.16 | 0.18 | 0.69 | 0.33 | 0.02 |
| 0.40 | 0.76 | 0.19 | 0.24 | 0.37 | 0.10 | 0.02 |
| 0.45 | 0.80 | 0.22 | 0.44 | 0.13 | 0.09 | 0.02 |
| 0.50 | 0.82 | 0.33 | 0.67 | 0.11 | 0.33 | 0.03 |
| 0.55 | 0.80 | 0.53 | 0.79 | 0.27 | 0.68 | 0.03 |
| 0.60 | 0.76 | 0.71 | 0.82 | 0.58 | 0.84 | 0.02 |
| 0.65 | 0.69 | 0.80 | 0.83 | 0.78 | 0.88 | 0.02 |
| 0.70 | 0.59 | 0.80 | 0.81 | 0.85 | 0.89 | 0.09 |
| 0.75 | 0.47 | 0.75 | 0.76 | 0.86 | 0.88 | 0.50 |

| Pair | Mean ELF where the density is least |
| --- | --- |
| O–O | 0.82 |
| Ga–O | 0.25 |
| Ga–Br | 0.40 |
| Ca–O | 0.09 |
| Ca–Br | 0.06 |
| Ca–Ca | 0.03 |

Its maxima above 0.6 that lie over 0.45 Å from every nucleus mark bonding pairs, lone pairs, or the closed outer shell of an anion or a cation. One this close to a heavy atom can lie inside its core. In a void with almost no density the function is unreliable. Those over 0.5 Å beyond the nearest atom's covalent radius aren't listed. This is the highest beside each site.

| Nearest site | ELF | Fractional position | Distance (Å) | Next nearest | Its distance (Å) |
| --- | --- | --- | --- | --- | --- |
| Br3 | 0.91 | 0.167 0.000 0.256 | 0.85 | O16 | 2.72 |
| Br6 | 0.91 | 0.833 0.660 0.256 | 0.84 | Ga1 | 2.75 |
| Br4 | 0.91 | 0.778 0.400 0.778 | 0.81 | O10 | 2.92 |
| Br1 | 0.91 | 0.417 0.060 0.767 | 0.88 | O12 | 2.87 |
| Br2 | 0.91 | 0.056 0.760 0.767 | 0.90 | O14 | 2.87 |
| O1 | 0.90 | 0.556 0.440 0.389 | 0.57 | O15 | 1.63 |
| O14 | 0.90 | 0.111 0.040 0.644 | 0.59 | O4 | 1.63 |
| O12 | 0.90 | 0.611 0.900 0.611 | 0.60 | O10 | 1.62 |
| O11 | 0.90 | 0.306 0.720 0.433 | 0.60 | O9 | 1.62 |
| O7 | 0.90 | 0.278 0.120 0.444 | 0.57 | O5 | 1.62 |
| O16 | 0.90 | 0.833 0.960 0.344 | 0.59 | O2 | 1.63 |
| O5 | 0.90 | 0.944 0.300 0.400 | 0.59 | O7 | 1.62 |
| O4 | 0.90 | 0.806 0.220 0.600 | 0.57 | O14 | 1.62 |
| O13 | 0.90 | 0.361 0.460 0.678 | 0.58 | O3 | 1.62 |
| O3 | 0.90 | 0.389 0.360 0.567 | 0.60 | O13 | 1.65 |
| O6 | 0.90 | 0.667 0.540 0.533 | 0.58 | O8 | 1.62 |
| O9 | 0.90 | 0.167 0.760 0.556 | 0.59 | O11 | 1.60 |
| O10 | 0.90 | 0.611 0.720 0.722 | 0.58 | O12 | 1.61 |
| O2 | 0.90 | 0.667 0.040 0.478 | 0.59 | O16 | 1.64 |
| O8 | 0.90 | 0.944 0.580 0.433 | 0.57 | O6 | 1.60 |
| O15 | 0.90 | 0.472 0.340 0.278 | 0.62 | O1 | 1.63 |
| Br5 | 0.89 | 0.972 0.340 0.111 | 0.83 | Ca2 | 2.14 |
| Ca1 | 0.88 | 0.833 0.100 0.956 | 0.60 | O19 | 2.09 |
| Ca4 | 0.87 | 0.583 0.660 0.956 | 0.62 | O18 | 2.08 |
| O18 | 0.87 | 0.667 0.760 0.011 | 0.61 | Ca4 | 1.79 |
| Ca3 | 0.87 | 0.333 0.380 0.922 | 0.60 | O20 | 2.09 |
| Ca2 | 0.87 | 0.250 0.340 0.122 | 0.59 | O19 | 2.13 |
| O17 | 0.87 | 0.056 0.960 0.022 | 0.58 | Ca1 | 1.87 |
| O20 | 0.86 | 0.278 0.480 0.044 | 0.62 | Ca2 | 1.68 |
| O19 | 0.86 | 0.444 0.220 0.044 | 0.57 | Ca2 | 1.73 |

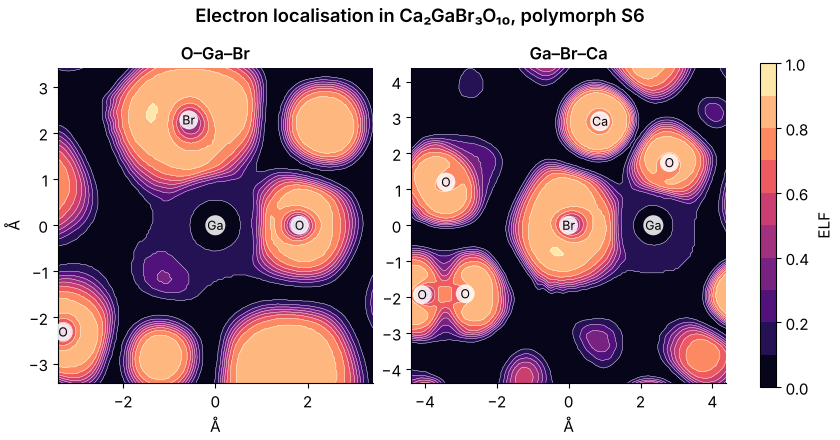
The electron localisation function of the valence electrons in planes through O–Ga–Br and Ga–Br–Ca. Atoms within 0.35 Å of a plane are labelled, and values inside their cores mean nothing. Any specks or ragged edges where the density is low are numerical noise.

VASP averages an electron's electrostatic energy in the smooth density over a small sphere round each nucleus. Between atoms of one element, a lower energy tends to bind the core electrons more tightly. It isn't a core level, which also feels exchange and correlation, and the true shape of the atom's own shells inside its sphere. So calculated core levels can split by more or less. These are VASP's values in eV, with the atoms in order of atomic number.

```
 average (electrostatic) potential at core
       1-126.6320       2-125.8816       3-125.8627       4-125.7179       5-126.2169
       6-125.9965       7-126.1986       8-126.0041       9-125.8893      10-125.7913
      11-125.8953      12-125.7652      13-125.8799      14-125.7259      15-126.6388
      16-125.8917      17-122.5890      18-122.5886      19-121.6392      20-121.6648
      21-101.8418      22-101.7125      23-101.7212      24-101.8724      25-119.2859
      26-119.2668      27 -68.1431      28 -68.1492      29 -68.7555      30 -68.5382
      31 -68.4701      32 -68.7649
```

| Site | Energy at the core (eV) | Below the element's mean (eV) | Madelung potential of the Bader charges (V) | Of the nominal charges (V) |
| --- | --- | --- | --- | --- |
| Ca1 | -101.842 | +0.05 | -11.57 | +63.70 |
| Ca2 | -101.713 | -0.07 | -10.92 | +44.67 |
| Ca3 | -101.721 | -0.07 | -11.40 | +70.13 |
| Ca4 | -101.872 | +0.09 | -11.56 | +62.74 |
| Ga1 | -119.286 | +0.01 | -16.53 | +56.70 |
| Ga2 | -119.267 | -0.01 | -16.52 | +56.86 |
| Br1 | -68.143 | -0.33 | +6.68 | +15.31 |
| Br2 | -68.149 | -0.32 | +6.69 | +15.26 |
| Br3 | -68.755 | +0.29 | +5.98 | -17.80 |
| Br4 | -68.538 | +0.07 | +7.33 | +22.33 |
| Br5 | -68.470 | 0.00 | +8.89 | +40.70 |
| Br6 | -68.765 | +0.29 | +6.03 | -17.63 |
| O1 | -126.632 | +1.41 | -1.78 | -55.32 |
| O2 | -125.882 | +0.66 | -2.11 | -90.21 |
| O3 | -125.863 | +0.64 | – | -76.93 |
| O4 | -125.718 | +0.49 | -2.55 | -65.82 |
| O5 | -126.217 | +0.99 | -1.21 | -71.91 |
| O6 | -125.996 | +0.77 | -2.39 | -95.59 |
| O7 | -126.199 | +0.98 | -2.14 | -91.21 |
| O8 | -126.004 | +0.78 | -2.25 | -91.73 |
| O9 | -125.889 | +0.67 | -2.57 | -93.97 |
| O10 | -125.791 | +0.57 | -2.24 | -29.56 |
| O11 | -125.895 | +0.67 | -2.27 | -86.87 |
| O12 | -125.765 | +0.54 | – | -63.87 |
| O13 | -125.880 | +0.66 | -2.20 | -41.25 |
| O14 | -125.726 | +0.50 | -2.48 | -43.75 |
| O15 | -126.639 | +1.42 | +0.98 | -25.90 |
| O16 | -125.892 | +0.67 | -1.94 | -60.24 |
| O17 | -122.589 | -2.63 | +20.01 | +94.08 |
| O18 | -122.589 | -2.63 | +19.99 | +94.08 |
| O19 | -121.639 | -3.58 | +19.54 | +103.79 |
| O20 | -121.665 | -3.56 | +19.58 | +103.21 |

The Madelung potentials are Ewald sums over point charges at the other nuclei. A higher one binds electrons more tightly, but it leaves out the atom's own charge and the shapes of its neighbours, so it need not follow small shifts. Their energy, E = ½ Σ qV, is -4.19 eV per atom with the Bader charges and 35.39 with the nominal ones.

## Local structure and the atoms' vibrations of polymorph S6

The phonons here are calculated in the learned interatomic potential that was used for the structure search.

Total scattering and X-ray absorption fine structure see distances between atoms, blurred by vibration. Neighbours tend to move together, so the blur is less than their separate motions would give. For two atoms joined by the unit vector d, the mean square relative displacement is σ² = d·U₁·d + d·U₂·d − 2⟨(d·u₁)(d·u₂)⟩, where U is an atom's own mean square displacement and the last term is summed over all the phonons with their phases.

### Polymorph S6

The phonons are the learned potential's, from a supercell of 2112 atoms and a mesh of 14×8×4 wave vectors. Distances are those of its static structure, with no thermal expansion.

#### Near contacts

Each row is a set of contacts that symmetry makes equal, in the first shell of its two elements. Two elements are listed if their shortest distance is within 1.25 times the larger of their nearest-neighbour distances. A shell ends at the widest gap in their distances that begins within 1.35 times the shortest. σ² is in Å². The last column is the share of the two atoms' separate motion at 300 K that their moving together removes.

| Pair | Length (Å) | In the primitive cell | σ² at 20 K | σ² at 100 K | σ² at 200 K | σ² at 300 K | σ² at 450 K | σ² at 600 K | Correlation |
| --- | --- | --- | --- | --- | --- | --- | --- | --- | --- |
| O–O | 1.205 | 1 | 0.0013 | 0.0013 | 0.0013 | 0.0013 | 0.0013 | 0.0014 | 100% |
| O–O | 1.206 | 1 | 0.0013 | 0.0013 | 0.0013 | 0.0013 | 0.0013 | 0.0014 | 100% |
| O–O | 1.206 | 1 | 0.0013 | 0.0013 | 0.0013 | 0.0013 | 0.0013 | 0.0014 | 99% |
| O–O | 1.207 | 1 | 0.0013 | 0.0013 | 0.0013 | 0.0013 | 0.0013 | 0.0014 | 100% |
| O–O | 1.207 | 1 | 0.0013 | 0.0013 | 0.0013 | 0.0013 | 0.0013 | 0.0014 | 100% |
| O–O | 1.207 | 1 | 0.0013 | 0.0013 | 0.0013 | 0.0013 | 0.0013 | 0.0014 | 100% |
| O–O | 1.207 | 1 | 0.0013 | 0.0013 | 0.0013 | 0.0013 | 0.0013 | 0.0014 | 100% |
| O–O | 1.208 | 1 | 0.0013 | 0.0013 | 0.0013 | 0.0013 | 0.0013 | 0.0014 | 100% |
| Ca–O | 2.273 | 1 | 0.0039 | 0.0041 | 0.0050 | 0.0063 | 0.0085 | 0.0109 | 85% |
| Ca–O | 2.276 | 1 | 0.0039 | 0.0042 | 0.0050 | 0.0063 | 0.0086 | 0.0111 | 84% |
| Ca–O | 2.292 | 1 | 0.0040 | 0.0043 | 0.0054 | 0.0070 | 0.0096 | 0.0123 | 80% |
| Ca–O | 2.293 | 1 | 0.0040 | 0.0044 | 0.0055 | 0.0070 | 0.0097 | 0.0124 | 81% |
| Ca–O | 2.316 | 1 | 0.0043 | 0.0045 | 0.0057 | 0.0073 | 0.0100 | 0.0129 | 80% |
| Ca–O | 2.319 | 1 | 0.0043 | 0.0046 | 0.0057 | 0.0073 | 0.0101 | 0.0130 | 80% |
| Ca–O | 2.347 | 1 | 0.0042 | 0.0045 | 0.0057 | 0.0074 | 0.0102 | 0.0132 | 80% |
| Ca–O | 2.348 | 1 | 0.0042 | 0.0045 | 0.0058 | 0.0074 | 0.0103 | 0.0132 | 81% |
| Ca–O | 2.507 | 1 | 0.0061 | 0.0069 | 0.0097 | 0.0132 | 0.0188 | 0.0247 | 62% |
| Ca–O | 2.513 | 1 | 0.0061 | 0.0070 | 0.0099 | 0.0135 | 0.0193 | 0.0253 | 61% |
| Ca–O | 3.034 | 1 | 0.0179 | 0.0481 | 0.0921 | 0.1369 | 0.2044 | 0.2721 | 13% |
| Ga–O | 1.817 | 1 | 0.0020 | 0.0020 | 0.0021 | 0.0023 | 0.0028 | 0.0033 | 91% |
| Ga–O | 1.818 | 1 | 0.0020 | 0.0020 | 0.0021 | 0.0023 | 0.0028 | 0.0034 | 90% |
| Ga–O | 1.841 | 1 | 0.0021 | 0.0021 | 0.0022 | 0.0025 | 0.0031 | 0.0037 | 88% |
| Ga–O | 1.842 | 1 | 0.0021 | 0.0021 | 0.0022 | 0.0025 | 0.0031 | 0.0037 | 89% |
| Ga–O | 1.875 | 1 | 0.0023 | 0.0023 | 0.0025 | 0.0029 | 0.0036 | 0.0044 | 87% |
| Ga–O | 1.876 | 1 | 0.0023 | 0.0023 | 0.0025 | 0.0029 | 0.0036 | 0.0044 | 87% |
| Ca–Br | 2.788 | 1 | 0.0029 | 0.0034 | 0.0049 | 0.0068 | 0.0098 | 0.0129 | 72% |
| Ca–Br | 2.917 | 1 | 0.0034 | 0.0044 | 0.0069 | 0.0098 | 0.0143 | 0.0189 | 62% |
| Ca–Br | 2.957 | 1 | 0.0038 | 0.0051 | 0.0081 | 0.0116 | 0.0170 | 0.0224 | 65% |
| Ca–Br | 2.961 | 1 | 0.0036 | 0.0048 | 0.0077 | 0.0110 | 0.0161 | 0.0213 | 67% |
| Ca–Br | 2.970 | 1 | 0.0037 | 0.0050 | 0.0080 | 0.0113 | 0.0166 | 0.0219 | 64% |
| Ca–Br | 2.978 | 1 | 0.0041 | 0.0060 | 0.0100 | 0.0144 | 0.0212 | 0.0281 | 75% |
| Ca–Br | 2.992 | 1 | 0.0038 | 0.0054 | 0.0088 | 0.0125 | 0.0184 | 0.0243 | 61% |
| Ca–Br | 3.005 | 1 | 0.0039 | 0.0056 | 0.0092 | 0.0133 | 0.0195 | 0.0258 | 66% |
| Ca–Br | 3.005 | 1 | 0.0040 | 0.0058 | 0.0096 | 0.0137 | 0.0202 | 0.0268 | 61% |
| Ca–Br | 3.011 | 1 | 0.0039 | 0.0056 | 0.0093 | 0.0133 | 0.0196 | 0.0259 | 65% |
| Ca–Br | 3.034 | 1 | 0.0045 | 0.0064 | 0.0108 | 0.0157 | 0.0231 | 0.0306 | 64% |
| Ca–Br | 3.041 | 1 | 0.0045 | 0.0066 | 0.0111 | 0.0161 | 0.0237 | 0.0314 | 62% |
| Ca–Br | 3.082 | 1 | 0.0045 | 0.0071 | 0.0122 | 0.0177 | 0.0261 | 0.0346 | 47% |
| Ca–Br | 3.098 | 1 | 0.0049 | 0.0078 | 0.0135 | 0.0196 | 0.0290 | 0.0385 | 50% |
| Ca–Br | 3.104 | 1 | 0.0050 | 0.0081 | 0.0142 | 0.0206 | 0.0305 | 0.0405 | 49% |
| Ca–Br | 3.168 | 1 | 0.0051 | 0.0090 | 0.0160 | 0.0235 | 0.0348 | 0.0462 | 40% |
| Ca–Br | 3.185 | 1 | 0.0052 | 0.0093 | 0.0167 | 0.0244 | 0.0362 | 0.0481 | 38% |
| Ca–Br | 3.656 | 1 | 0.0092 | 0.0243 | 0.0466 | 0.0692 | 0.1034 | 0.1377 | 2% |
| Ca–Br | 3.726 | 1 | 0.0094 | 0.0253 | 0.0484 | 0.0720 | 0.1076 | 0.1432 | 5% |
| Ga–Br | 2.352 | 1 | 0.0017 | 0.0018 | 0.0025 | 0.0033 | 0.0046 | 0.0060 | 94% |
| Ga–Br | 2.356 | 1 | 0.0017 | 0.0019 | 0.0025 | 0.0033 | 0.0047 | 0.0061 | 94% |

Where a shell is narrow, a measurement sees its thermal σ² and the static variance of its lengths added together. By kind, and split at any gap of over 0.2 Å, these are:

| Pair | Contacts in the primitive cell | Mean length (Å) | Static variance (Å²) | Thermal σ² at 20 K (Å²) | At 300 K | Range of lengths (Å) | Range of σ² at 300 K |
| --- | --- | --- | --- | --- | --- | --- | --- |
| O–O | 8 | 1.207 | 0.0000 | 0.0013 | 0.0013 | 1.205 to 1.208 | 0.0013 to 0.0013 |
| Ca–O from 2.27 Å | 10 | 2.348 | 0.0071 | 0.0045 | 0.0083 | 2.273 to 2.513 | 0.0063 to 0.0135 |
| Ca–O from 3.03 Å | 1 | 3.034 | 0.0000 | 0.0179 | 0.1369 | 3.034 to 3.034 | 0.1369 to 0.1369 |
| Ga–O | 6 | 1.845 | 0.0006 | 0.0021 | 0.0026 | 1.817 to 1.876 | 0.0023 to 0.0029 |
| Ca–Br from 2.79 Å | 17 | 3.017 | 0.0085 | 0.0042 | 0.0150 | 2.788 to 3.185 | 0.0068 to 0.0244 |
| Ca–Br from 3.66 Å | 2 | 3.691 | 0.0012 | 0.0093 | 0.0706 | 3.656 to 3.726 | 0.0692 to 0.0720 |
| Ga–Br | 2 | 2.354 | 0.0000 | 0.0017 | 0.0033 | 2.352 to 2.356 | 0.0033 to 0.0033 |

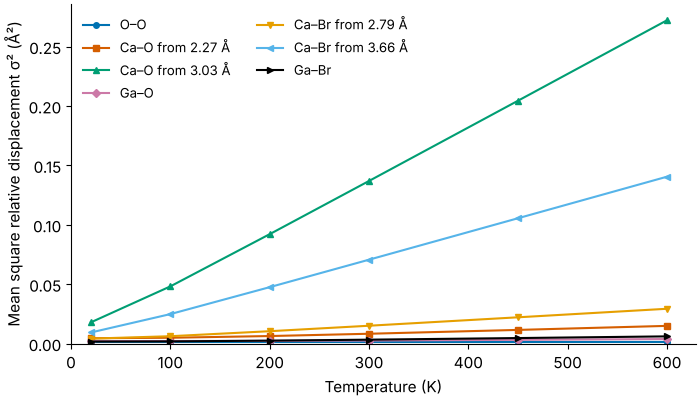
The mean σ² of each kind of near contact in S6. A stiff bond has a small value that rises slowly.

#### Pair distribution

Every pair within 13.5 Å adds a Gaussian of variance σ² at its distance. With ρᵢⱼ(r) the pairs of two elements per Å and per atom, each counted from both of its atoms, ρ the atoms per Å³ and w an element's weight, G(r) = Σ wᵢ·wⱼ·ρᵢⱼ(r)/(⟨w⟩²·r) − 4πr·ρ. Here ρ = 1/20.633. For X-rays w is taken as the atomic number, and for neutrons it is the natural element's scattering length in pymatgen's table. At 300 K, in 1/Å²:

| r (Å) | X-rays | neutrons |
| --- | --- | --- |
| 1.20 | 0.41 | 3.60 |
| 1.30 | −0.74 | −0.59 |
| 1.40 | −0.84 | −0.79 |
| 1.50 | −0.89 | −0.85 |
| 1.60 | −0.95 | −0.89 |
| 1.70 | −0.96 | −0.88 |
| 1.80 | 0.03 | 0.37 |
| 1.90 | −0.31 | −0.02 |
| 2.00 | −1.13 | −0.99 |
| 2.10 | −1.17 | −1.00 |
| 2.20 | −0.89 | −0.64 |
| 2.30 | 0.39 | 0.12 |
| 2.40 | 0.21 | −0.09 |
| 2.50 | −1.10 | −0.66 |
| 2.60 | −1.21 | −0.67 |
| 2.70 | −0.97 | −0.44 |
| 2.80 | −0.19 | 0.16 |
| 2.90 | 0.88 | 0.57 |
| 3.00 | 1.70 | 0.80 |
| 3.10 | 1.99 | 1.12 |
| 3.20 | 1.59 | 1.22 |
| 3.30 | 1.12 | 1.04 |
| 3.40 | 0.91 | 0.77 |
| 3.50 | 0.77 | 0.61 |
| 3.60 | 1.42 | 0.76 |
| 3.70 | 1.87 | 0.73 |
| 3.80 | 1.66 | 0.46 |
| 3.90 | 1.02 | 0.14 |
| 4.00 | 0.33 | −0.08 |
| 4.10 | −0.25 | −0.30 |
| 4.20 | −0.60 | −0.49 |
| 4.30 | −0.81 | −0.66 |
| 4.40 | −0.97 | −0.81 |
| 4.50 | −0.90 | −0.72 |
| 4.60 | −0.62 | −0.46 |
| 4.70 | −0.40 | −0.41 |
| 4.80 | −0.20 | −0.38 |
| 4.90 | −0.12 | −0.27 |
| 5.00 | −0.18 | −0.24 |
| 5.10 | 0.13 | −0.15 |
| 5.20 | 0.79 | 0.06 |
| 5.30 | 1.16 | 0.19 |
| 5.40 | 1.22 | 0.25 |
| 5.50 | 1.00 | 0.26 |
| 5.60 | 0.29 | 0.08 |
| 5.70 | −0.22 | −0.08 |
| 5.80 | 0.04 | 0.06 |
| 5.90 | 0.84 | 0.35 |
| 6.00 | 1.37 | 0.52 |
| 6.10 | 1.32 | 0.50 |
| 6.20 | 0.88 | 0.36 |
| 6.30 | 0.22 | 0.12 |
| 6.40 | −0.28 | −0.03 |
| 6.50 | −0.44 | −0.04 |
| 6.60 | −0.28 | 0.01 |
| 6.70 | 0.03 | 0.11 |
| 6.80 | 0.07 | 0.12 |
| 6.90 | −0.25 | −0.05 |
| 7.00 | −0.52 | −0.19 |
| 7.10 | −0.63 | −0.23 |
| 7.20 | −0.72 | −0.28 |
| 7.30 | −0.75 | −0.34 |
| 7.40 | −0.64 | −0.34 |
| 7.50 | −0.49 | −0.36 |
| 7.60 | −0.36 | −0.34 |
| 7.70 | −0.22 | −0.26 |
| 7.80 | −0.05 | −0.17 |
| 7.90 | 0.14 | −0.11 |
| 8.00 | 0.32 | −0.02 |

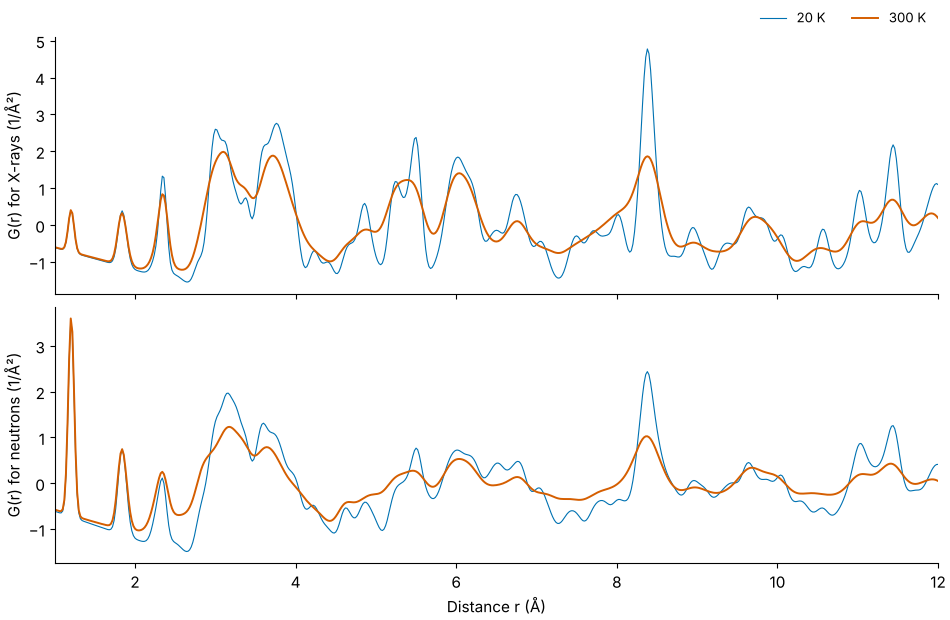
The reduced pair distribution function of S6 at 20 and 300 K, weighted for X-rays and for neutrons. The peaks' widths come from harmonic vibration alone, with no instrument's blur.

#### Kinetic energies and isotopes

An atom's kinetic energy K is half of its share of every mode's energy, and its mean force constant is its mass times its mean square angular frequency. K exceeds the classical 3kT/2 by an amount that, when hot, goes as the force constant over the mass, so among one element's sites the stiffest draws the heavy isotopes most. Modes too soft to count elsewhere are given their classical energy here. For a nominal isotope one unit heavier than the element's mean mass m, whether or not it has one, ln β = (K/kT − 3/2)/(m + 1), to first order in the mass. For the first site below at 300 K that is (57.404/25.852 − 1.5)/(16.00 + 1) = 42.38×10⁻³. Between two phases at equilibrium the difference of their 1000 ln β is the vibrational part of the fractionation, per thousand. In the heaviest elements the nucleus's size matters more.

| Element | Atoms | Nearest neighbour (Å) | K at 20 K (meV) | K at 300 K | K at 600 K | Force constant (N/m) | 1000 ln β at 300 K | At 600 K |
| --- | --- | --- | --- | --- | --- | --- | --- | --- |
| O | 1 | 1.205 | 29.817 | 57.404 | 90.649 | 405 | 42.38 | 14.90 |
| O | 1 | 1.208 | 30.291 | 57.366 | 90.585 | 402 | 42.30 | 14.82 |
| O | 1 | 1.207 | 29.494 | 57.322 | 90.586 | 403 | 42.20 | 14.83 |
| O | 1 | 1.207 | 29.218 | 57.276 | 90.561 | 402 | 42.09 | 14.80 |
| O | 1 | 1.206 | 30.963 | 57.526 | 90.697 | 406 | 42.66 | 14.95 |
| O | 1 | 1.207 | 30.828 | 57.484 | 90.663 | 405 | 42.57 | 14.91 |
| O | 1 | 1.206 | 30.238 | 57.414 | 90.639 | 405 | 42.41 | 14.89 |
| O | 1 | 1.207 | 29.809 | 57.326 | 90.582 | 403 | 42.21 | 14.82 |
| O | 1 | 1.207 | 29.602 | 57.316 | 90.581 | 403 | 42.18 | 14.82 |
| O | 1 | 1.206 | 29.418 | 57.284 | 90.564 | 402 | 42.11 | 14.80 |
| O | 1 | 1.207 | 30.061 | 57.359 | 90.599 | 403 | 42.28 | 14.84 |
| O | 1 | 1.206 | 29.210 | 57.296 | 90.576 | 403 | 42.14 | 14.81 |
| O | 1 | 1.207 | 27.921 | 57.134 | 90.490 | 401 | 41.77 | 14.72 |
| O | 1 | 1.207 | 28.769 | 57.185 | 90.505 | 401 | 41.89 | 14.73 |
| O | 1 | 1.205 | 30.986 | 57.558 | 90.728 | 407 | 42.73 | 14.99 |
| O | 1 | 1.208 | 29.385 | 57.233 | 90.517 | 401 | 42.00 | 14.75 |
| O | 1 | 1.841 | 42.544 | 55.159 | 86.559 | 237 | 37.28 | 10.24 |
| O | 1 | 1.842 | 42.527 | 55.119 | 86.530 | 236 | 37.18 | 10.21 |
| O | 1 | 1.817 | 41.385 | 53.872 | 85.726 | 214 | 34.35 | 9.30 |
| O | 1 | 1.818 | 41.310 | 53.826 | 85.699 | 213 | 34.24 | 9.27 |
| Ca | 1 | 2.316 | 17.771 | 41.851 | 79.124 | 100 | 2.89 | 0.74 |
| Ca | 1 | 2.273 | 19.608 | 42.435 | 79.426 | 120 | 3.44 | 0.88 |
| Ca | 1 | 2.292 | 18.817 | 42.132 | 79.267 | 109 | 3.16 | 0.81 |
| Ca | 1 | 2.319 | 17.759 | 41.839 | 79.117 | 100 | 2.88 | 0.74 |
| Ga | 1 | 1.818 | 22.537 | 44.488 | 80.580 | 342 | 3.12 | 0.83 |
| Ga | 1 | 1.817 | 22.581 | 44.508 | 80.591 | 343 | 3.13 | 0.83 |
| Br | 1 | 2.992 | 8.916 | 39.536 | 77.937 | 48 | 0.36 | 0.09 |
| Br | 1 | 3.005 | 8.932 | 39.534 | 77.937 | 48 | 0.36 | 0.09 |
| Br | 1 | 2.352 | 9.810 | 39.968 | 78.160 | 77 | 0.57 | 0.14 |
| Br | 1 | 2.957 | 9.567 | 39.644 | 77.992 | 55 | 0.41 | 0.10 |
| Br | 1 | 2.788 | 9.160 | 39.764 | 78.055 | 63 | 0.47 | 0.12 |
| Br | 1 | 2.356 | 9.785 | 39.947 | 78.149 | 75 | 0.56 | 0.14 |

### Limits

As a test, six supercells were drawn from the harmonic phonons' own distribution of displacements, with zero-point motion. This is the rms force that the harmonic constants miss in them, as a share of the whole, at the first of 100, 300 and 600 K where it passes 40%. The test's supercell is smaller than the phonons', and has harmonic constants of its own. A large share need not shift an element's mean frequency much.

| T (K) | All atoms of S6 | O | Ca | Ga | Br |
| --- | --- | --- | --- | --- | --- |
| 100 | 97% | 98% | 21% | 22% | 22% |

The motion is harmonic, so the peaks are symmetric. These values have no error bar of their own. With the force constants interpolated between the supercell's own wave vectors, S6 has imaginary modes down to 0.29i THz, which are left out of any sum that meets them. At q = (1/2, 0, 0) in the conventional cell's reciprocal axes, interpolation gives 0.29i THz, and a supercell that holds that wave vector gives 0.31i THz. So the structure may distort when cold, and values that hang on the lowest modes are unsure. The potential has no spins, so magnetic order, its heat capacity and its coupling to the lattice are left out. In S6 97% of the rms force at 100 K isn't harmonic, so its values at that temperature and above are rough. No separate long-range electric term is added to the phonons, so the splitting of longitudinal from transverse optical modes is missing at Γ and rough near it.

## Optical properties of Ca2GaBr3O10 in polymorph S6

It is one ordered structure, in space group P1.

#### Set-up

The cell has 32 atoms, and these vectors in Å, which fix the axes x, y and z and all fractional coordinates: a₁ = (5.5234, -0.0012, -0.0279); a₂ = (2.7182, 7.9197, 0.0626); a₃ = (2.6191, 1.3692, 14.4887). The ground state is that of r²SCAN+rVV10 in VASP, at 600 eV on a 3×2×2 mesh, with 228 valence electrons. No Hubbard U is added. The spins are in the lowest collinear order that was found for a cell of 32 atoms, with opposed sublattices.

```
       N       E                     dE             d eps       ncg     rms          rms(c)
DAV:   1     0.329205723760E+04    0.32921E+04   -0.11026E+05  4736   0.172E+03
DAV:   2     0.232156890736E+03   -0.30599E+04   -0.29539E+04  6400   0.699E+02
DAV:   3    -0.339992831288E+03   -0.57215E+03   -0.55159E+03  7904   0.316E+02
DAV:   4    -0.386698027874E+03   -0.46705E+02   -0.43620E+02  8032   0.113E+02
DAV:   5    -0.390957466863E+03   -0.42594E+01   -0.39929E+01  8208   0.244E+01
DAV:   6    -0.391435155907E+03   -0.47769E+00   -0.46347E+00  8128   0.749E+00    0.317E+01
DAV:   7    -0.305972987410E+03    0.85462E+02   -0.20419E+01  7736   0.335E+01    0.230E+01
DAV:   8    -0.300688357246E+03    0.52846E+01   -0.43665E+01  8736   0.331E+01    0.187E+01
DAV:   9    -0.301419118410E+03   -0.73076E+00   -0.57034E+00  7216   0.102E+01    0.168E+01
DAV:  10    -0.301163543517E+03    0.25557E+00   -0.57810E+00  8016   0.149E+01    0.103E+01
DAV:  11    -0.300877135904E+03    0.28641E+00   -0.33405E+00  7024   0.754E+00    0.558E+00
DAV:  12    -0.300679483832E+03    0.19765E+00   -0.48899E-01  8496   0.387E+00    0.414E+00
DAV:  13    -0.300533068553E+03    0.14642E+00   -0.42863E-01  8920   0.308E+00    0.227E+00
DAV:  14    -0.300488948943E+03    0.44120E-01   -0.62364E-02  7736   0.130E+00    0.152E+00
DAV:  15    -0.300405583605E+03    0.83365E-01   -0.15200E-01  8400   0.293E+00    0.669E-01
DAV:  16    -0.300405480051E+03    0.10355E-03   -0.67098E-02  7168   0.980E-01    0.700E-01
DAV:  17    -0.300377231032E+03    0.28249E-01   -0.30836E-02  7544   0.964E-01    0.568E-01
DAV:  18    -0.300371612719E+03    0.56183E-02   -0.17424E-02  8144   0.867E-01    0.686E-01
DAV:  19    -0.300369628064E+03    0.19847E-02   -0.87235E-03  7928   0.484E-01    0.560E-01
DAV:  20    -0.300365707230E+03    0.39208E-02   -0.99594E-03  7944   0.532E-01    0.287E-01
DAV:  21    -0.300365692931E+03    0.14298E-04   -0.21680E-03  7552   0.195E-01    0.203E-01
DAV:  22    -0.300365487513E+03    0.20542E-03   -0.13022E-03  7456   0.186E-01    0.847E-02
DAV:  23    -0.300365539162E+03   -0.51649E-04   -0.42355E-04  7936   0.106E-01    0.511E-02
DAV:  24    -0.300365527786E+03    0.11376E-04   -0.34016E-05  5520   0.353E-02    0.414E-02
DAV:  25    -0.300365518718E+03    0.90681E-05   -0.32938E-05  5264   0.284E-02
   1 F= -.30036552E+03 E0= -.30036552E+03  d E =-.178647E-40  mag=    -4.0000
```

Its density was then held while many empty bands were found on other meshes. ε₂ is the sum of the squared dipoles of all the vertical transitions at each energy, integrated by tetrahedra, and ε₁ follows from it by the Kramers–Kronig relation. This treats electrons and holes as independent, so it has no excitons, no local fields and no transitions that need a phonon. These are the optical run's main settings.

```
ENCUT = 600
NBANDS = 301
ISMEAR = -5
SIGMA = 0.03
ISPIN = 2
METAGGA = R2SCAN
LUSE_VDW = True
BPARAM = 11.95
CPARAM = 0.0093
ICHARG = 11
LOPTICS = True
OMEGAMAX = 120
NEDOS = 12001
CSHIFT = 1e-06
```

#### Convergence

On the 3×2×2 mesh VASP's real part begins with the static tensor:

```
  frequency dependent      REAL DIELECTRIC FUNCTION (independent particle, no local field effects) density-density
     E(ev)        X           Y           Z          XY          YZ          ZX
    0.000000    2.720131    2.752967    2.996039    0.018662    0.023025    0.010817
```

On the 4×3×2 mesh VASP's real part begins with the static tensor:

```
  frequency dependent      REAL DIELECTRIC FUNCTION (independent particle, no local field effects) density-density
     E(ev)        X           Y           Z          XY          YZ          ZX
    0.000000    2.714804    2.774208    3.014359    0.024392    0.048603    0.013816
```

| Mesh | Distinct points | Bands | Complete to (eV) | Least direct gap (eV) | ε₁(0) along x | Along y | Along z | Mean |
| --- | --- | --- | --- | --- | --- | --- | --- | --- |
| 3×2×2 | 8 | 304 | 25.32 | 2.111 | 2.720 | 2.753 | 2.996 | 2.823 |
| 4×3×2 | 14 | 304 | 25.37 | 2.130 | 2.715 | 2.774 | 3.014 | 2.834 |

A run is complete up to its top band's lowest level, measured from the valence top. VASP rounds the number of bands up to suit its processors, so two meshes can have unlike numbers. The finer mesh is the one used from here on. As a check, the static limit was also summed directly from the dipoles at the mesh's points, as ε = 1 + (8π e²/V) Σ w r²/ΔE, where r² is the squared dipole as a mean over x, y and z, with e² = 14.400 eV Å, V = 633.84 Å³ and w each point's weight with its spins. That gives 2.796, against 2.834 from VASP. Up to 23 eV, where both runs are complete, this sum is 2.700 on the coarser mesh and 2.697 on the finer. The table shows how this sum and the oscillator strengths build up with the transitions' energy.

| Up to (eV) | ε₁(0) so far | Electrons' worth of strength |
| --- | --- | --- |
| 3 | 1.017 | 0.06 |
| 4 | 1.066 | 0.33 |
| 5 | 1.090 | 0.56 |
| 6 | 1.162 | 1.59 |
| 7 | 1.306 | 4.43 |
| 8 | 1.676 | 14.14 |
| 9 | 1.904 | 21.66 |
| 10 | 2.054 | 27.86 |
| 12 | 2.259 | 39.19 |
| 14 | 2.398 | 49.84 |
| 16 | 2.514 | 61.99 |
| 18 | 2.590 | 72.05 |
| 20 | 2.650 | 81.90 |
| 22 | 2.685 | 89.07 |
| 24 | 2.708 | 94.55 |
| 26 | 2.727 | 100.03 |
| 28 | 2.761 | 111.64 |
| 30 | 2.782 | 119.55 |
| all | 2.796 | 127.26 |

A complete set of bands would give about the cell's 228 electrons, so 101 are missing, all in transitions above 25.37 eV. One electron's strength at the energy ΔE adds (4π e² ħ²/mV)/ΔE² = 2.18 eV²/ΔE² to the static permittivity. So the permittivity here is too low, by at most 101 × 2.18/25.37² = 0.34, and by less as far as those transitions lie higher.

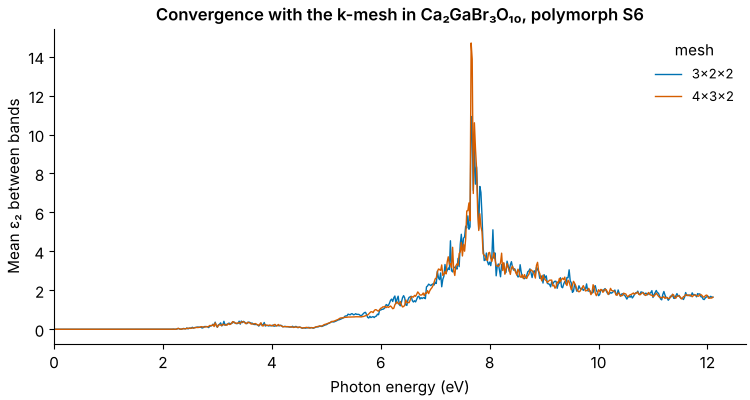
The mean ε₂ of transitions between bands on each k-mesh, as calculated, with no shift and no further smoothing.

#### The gap

The band edges were sought on the finer mesh and in a further run at the held density, at Γ and at the band edges' own points. These are VASP's levels in eV round the gap, where the edges and the least direct gap lie.

```
 spin component 2
 k-point     2 :       0.0000   -0.5000    0.0000
  band No.  band energies     occupation
    115      -0.3765      1.00000
    116      -0.1410      1.00000
    117       1.9703      0.00000
    118       2.0845      0.00000
```

So r²SCAN+rVV10 has the valence top at (0, -0.5, 0), spin 2 and the conduction bottom at (0, -0.5, 0), spin 2, and its gap is 1.9703 − (-0.1410) = 2.111 eV. The least direct gap is 2.111 eV, at (0, -0.5, 0), spin 2.

A semilocal functional tends to make gaps too narrow, so the levels were calculated again in the hybrid HSE06. A gap needs fewer k-points than a spectrum does. It was run at 500 eV on a 3×2×1 mesh, with the band edges' own points added at no weight where the mesh lacks them. r²SCAN was run first with the same settings and no rVV10, to give the starting orbitals and a gap to compare with.

```
 spin component 1
 k-point     1 :       0.0000    0.0000    0.0000
  band No.  band energies     occupation
    111      -0.2750      1.00000
    112      -0.2295      1.00000
    113       2.3323      0.00000
    114       2.4393      0.00000
 k-point     2 :       0.3333    0.0000    0.0000
  band No.  band energies     occupation
    111      -0.3235      1.00000
    112      -0.2568      1.00000
    113       2.3683      0.00000
    114       2.4474      0.00000
 k-point     3 :       0.0000    0.5000    0.0000
  band No.  band energies     occupation
    111      -0.3319      1.00000
    112      -0.1829      1.00000
    113       2.3276      0.00000
    114       2.4349      0.00000
 k-point     4 :       0.3333    0.5000    0.0000
  band No.  band energies     occupation
    111      -0.3096      1.00000
    112      -0.2478      1.00000
    113       2.3797      0.00000
    114       2.4410      0.00000
 k-point     5 :      -0.5000   -0.5000    0.0000
  band No.  band energies     occupation
    111      -0.2935      1.00000
    112      -0.2302      1.00000
    113       2.4046      0.00000
    114       2.4422      0.00000
 spin component 2
 k-point     1 :       0.0000    0.0000    0.0000
  band No.  band energies     occupation
    115      -0.2529      1.00000
    116      -0.2232      1.00000
    117       1.9691      0.00000
    118       2.0770      0.00000
 k-point     2 :       0.3333    0.0000    0.0000
  band No.  band energies     occupation
    115      -0.2836      1.00000
    116      -0.2190      1.00000
    117       1.9755      0.00000
    118       2.0721      0.00000
 k-point     3 :       0.0000    0.5000    0.0000
  band No.  band energies     occupation
    115      -0.3780      1.00000
    116      -0.1323      1.00000
    117       1.9683      0.00000
    118       2.0815      0.00000
 k-point     4 :       0.3333    0.5000    0.0000
  band No.  band energies     occupation
    115      -0.3046      1.00000
    116      -0.1853      1.00000
    117       1.9745      0.00000
    118       2.0746      0.00000
 k-point     5 :      -0.5000   -0.5000    0.0000
  band No.  band energies     occupation
    115      -0.2907      1.00000
    116      -0.1805      1.00000
    117       1.9751      0.00000
    118       2.0721      0.00000
```

Its gap is 1.9683 − (-0.1323) = 2.101 eV, and its least direct gap among these few points 2.101 eV. The hybrid then took these settings and cycles.

```
ENCUT = 500
NBANDS = 128
ISPIN = 2
GGA = PE
LHFCALC = True
HFSCREEN = 0.20787
PRECFOCK = Fast
```

```
       N       E                     dE             d eps       ncg     rms          rms(c)
DAV:   1    -0.227366138831E+03   -0.22737E+03   -0.29710E+00  4496   0.164E+01    0.303E+00
DAV:   2    -0.227429087738E+03   -0.62949E-01   -0.45724E-01  3696   0.345E+00    0.261E+00
DAV:   3    -0.227432732192E+03   -0.36445E-02   -0.35374E-02  4800   0.101E+00    0.227E+00
DAV:   4    -0.227432104986E+03    0.62721E-03   -0.25648E-03  2976   0.375E-01    0.178E+00
DAV:   5    -0.227431876884E+03    0.22810E-03   -0.26414E-03  2784   0.258E-01    0.136E+00
DAV:   6    -0.227431922843E+03   -0.45958E-04   -0.63849E-04  1904   0.179E-01    0.103E+00
DAV:   7    -0.227431959568E+03   -0.36725E-04   -0.44573E-04  1792   0.157E-01
   1 F= -.22743196E+03 E0= -.22743196E+03  d E =-.958959E-15  mag=    -4.0000
```

These are its levels at every point that was run.

```
 spin component 1
 k-point     1 :       0.0000    0.0000    0.0000
  band No.  band energies     occupation
    111      -0.9023      1.00000
    112      -0.7648      1.00000
    113       3.0892      0.00000
    114       3.2108      0.00000
 k-point     2 :       0.3333    0.0000    0.0000
  band No.  band energies     occupation
    111      -0.9157      1.00000
    112      -0.8130      1.00000
    113       3.1312      0.00000
    114       3.2179      0.00000
 k-point     3 :       0.0000    0.5000    0.0000
  band No.  band energies     occupation
    111      -0.9503      1.00000
    112      -0.7532      1.00000
    113       3.0778      0.00000
    114       3.2005      0.00000
 k-point     4 :       0.3333    0.5000    0.0000
  band No.  band energies     occupation
    111      -0.8683      1.00000
    112      -0.7775      1.00000
    113       3.1418      0.00000
    114       3.2106      0.00000
 k-point     5 :      -0.5000   -0.5000    0.0000
  band No.  band energies     occupation
    111      -0.8640      1.00000
    112      -0.7311      1.00000
    113       3.1759      0.00000
    114       3.2112      0.00000
 spin component 2
 k-point     1 :       0.0000    0.0000    0.0000
  band No.  band energies     occupation
    115      -0.8840      1.00000
    116      -0.7645      1.00000
    117       2.7287      0.00000
    118       2.8363      0.00000
 k-point     2 :       0.3333    0.0000    0.0000
  band No.  band energies     occupation
    115      -0.9051      1.00000
    116      -0.7976      1.00000
    117       2.7337      0.00000
    118       2.8287      0.00000
 k-point     3 :       0.0000    0.5000    0.0000
  band No.  band energies     occupation
    115      -0.9621      1.00000
    116      -0.7287      1.00000
    117       2.7272      0.00000
    118       2.8413      0.00000
 k-point     4 :       0.3333    0.5000    0.0000
  band No.  band energies     occupation
    115      -0.8658      1.00000
    116      -0.7573      1.00000
    117       2.7321      0.00000
    118       2.8318      0.00000
 k-point     5 :      -0.5000   -0.5000    0.0000
  band No.  band energies     occupation
    115      -0.8598      1.00000
    116      -0.7173      1.00000
    117       2.7321      0.00000
    118       2.8283      0.00000
```

The valence top lies at (-0.5, -0.5, 0) in spin 2 and the conduction bottom at (0, 0.5, 0) in spin 2, so the gap is 2.7272 − (-0.7173) = 3.444 eV. Among these points the least direct gap is 3.449 eV, at (-0.5, -0.5, 0). At the same settings the hybrid thus changes the gap by +1.344 eV. Those settings, with no rVV10, a lower cutoff and fewer points, take the gap from r²SCAN+rVV10's 2.111 to 2.101 eV, which no error bar here covers. Against the gap of the spectrum's own bands, HSE06's lies 3.4445 − 2.1113 = 1.3332 eV higher. Moving all their empty levels up by that puts their least direct gap at 2.111 + 1.333 = 3.44 eV.

These are the gaps within each spin, from the levels of those two runs.

| Spin | r²SCAN (eV) | HSE06 (eV) | Change |
| --- | --- | --- | --- |
| 1 | 2.511 | 3.809 | +1.298 |
| 2 | 2.101 | 3.444 | +1.343 |

For an error bar both were run again on a 2×2×1 mesh. First r²SCAN, then HSE06:

```
 spin component 2
 k-point     3 :       0.0000    0.5000    0.0000
  band No.  band energies     occupation
    115      -0.3774      1.00000
    116      -0.1307      1.00000
    117       1.9669      0.00000
    118       2.0802      0.00000
```

```
 spin component 2
 k-point     4 :       0.5000    0.5000    0.0000
  band No.  band energies     occupation
    115      -0.8595      1.00000
    116      -0.7177      1.00000
    117       2.7308      0.00000
    118       2.8272      0.00000
 spin component 2
 k-point     3 :       0.0000    0.5000    0.0000
  band No.  band energies     occupation
    115      -0.9613      1.00000
    116      -0.7288      1.00000
    117       2.7260      0.00000
    118       2.8402      0.00000
```

Here the gaps are 1.9669 − (-0.1307) = 2.098 eV and 2.7260 − (-0.7177) = 3.444 eV, so the hybrid's change is +1.346 eV. HSE06's gaps on the two meshes differ by |3.4445 − 3.4437| = 0.0008 eV.

Heavy atoms' orbitals make up part of the band edges, but the run with spin–orbit coupling gave no result, because the electrons didn't settle.

#### Which transitions are allowed

A transition's oscillator strength along an axis is f = ΔE |r|² / (ħ²/2m), with r the dipole between its two states, read from VASP's file WAVEDER. It is added up over degenerate levels, for one spin. ħ²/2m is 3.810 eV Å². Here and below, physical constants are CODATA's. V1 is the highest filled band and C1 the lowest empty one. Here a transition counts as allowed if f reaches 0.05 along some axis, as forbidden if it stays under 0.001, and as weak in between. These are the lowest at the points of the further run, among those from at most the 11 highest filled bands to at most the 7 lowest empty ones, with r²SCAN+rVV10's own energies.

At (0, 0.333, 0):

| ΔE (eV) | Spin | From | To | r² along x, y, z (Å²) | f along x | f along y | f along z | Kind |
| --- | --- | --- | --- | --- | --- | --- | --- | --- |
| 2.130 | 2 | V1 (O p 56% and Br p 41%) | C1 (O p 97%) | 0.0001, 0.0005, 0.0004 | 0.0000 | 0.0003 | 0.0002 | forbidden |
| 2.243 | 2 | V1 (O p 56% and Br p 41%) | C2 (O p 97%) | 0.0006, 0.0007, 0.0001 | 0.0004 | 0.0004 | 0.0000 | forbidden |
| 2.325 | 2 | V2 (O p 72% and Br p 26%) | C1 (O p 97%) | 0.0003, 0.0001, 0.0003 | 0.0002 | 0.0001 | 0.0001 | forbidden |
| 2.363 | 2 | V3 (O p 89%) | C1 (O p 97%) | 0.0005, 0.0006, 0.0006 | 0.0003 | 0.0004 | 0.0003 | forbidden |
| 2.388 | 2 | V4 (O p 77% and Br p 21%) | C1 (O p 97%) | 0.0004, 0.0021, 0.0001 | 0.0002 | 0.0013 | 0.0001 | weak |
| 2.437 | 2 | V5 (O p 66% and Br p 31%) | C1 (O p 97%) | 0.0000, 0.0034, 0.0006 | 0.0000 | 0.0022 | 0.0004 | weak |
| 2.438 | 2 | V2 (O p 72% and Br p 26%) | C2 (O p 97%) | 0.0017, 0.0000, 0.0007 | 0.0011 | 0.0000 | 0.0004 | weak |
| 2.476 | 2 | V3 (O p 89%) | C2 (O p 97%) | 0.0009, 0.0000, 0.0006 | 0.0006 | 0.0000 | 0.0004 | forbidden |
| 2.496 | 2 | V6 (O p 85% and Br p 13%) | C1 (O p 97%) | 0.0006, 0.0030, 0.0047 | 0.0004 | 0.0020 | 0.0031 | weak |
| 2.501 | 2 | V4 (O p 77% and Br p 21%) | C2 (O p 97%) | 0.0006, 0.0004, 0.0002 | 0.0004 | 0.0003 | 0.0001 | forbidden |
| 2.536 | 2 | V7 (O p 68% and Br p 29%) | C1 (O p 97%) | 0.0041, 0.0021, 0.0010 | 0.0027 | 0.0014 | 0.0006 | weak |
| 2.538 | 1 | V1 (O p 50% and Br p 47%) | C1 (O p 97%) | 0.0001, 0.0007, 0.0014 | 0.0001 | 0.0005 | 0.0009 | forbidden |

At (0, -0.5, 0):

| ΔE (eV) | Spin | From | To | r² along x, y, z (Å²) | f along x | f along y | f along z | Kind |
| --- | --- | --- | --- | --- | --- | --- | --- | --- |
| 2.111 | 2 | V1 (O p 55% and Br p 42%) | C1 (O p 97%) | 0.0002, 0.0000, 0.0002 | 0.0001 | 0.0000 | 0.0001 | forbidden |
| 2.225 | 2 | V1 (O p 55% and Br p 42%) | C2 (O p 97%) | 0.0005, 0.0000, 0.0004 | 0.0003 | 0.0000 | 0.0002 | forbidden |
| 2.347 | 2 | V2 (O p 87% and Br p 11%) | C1 (O p 97%) | 0.0001, 0.0003, 0.0001 | 0.0001 | 0.0002 | 0.0001 | forbidden |
| 2.376 | 2 | V3 (O p 84% and Br p 14%) | C1 (O p 97%) | 0.0010, 0.0000, 0.0003 | 0.0006 | 0.0000 | 0.0002 | forbidden |
| 2.389 | 2 | V4 (O p 78% and Br p 20%) | C1 (O p 97%) | 0.0007, 0.0026, 0.0001 | 0.0005 | 0.0017 | 0.0001 | weak |
| 2.415 | 2 | V5 (O p 60% and Br p 37%) | C1 (O p 97%) | 0.0001, 0.0050, 0.0007 | 0.0000 | 0.0032 | 0.0004 | weak |
| 2.461 | 2 | V2 (O p 87% and Br p 11%) | C2 (O p 97%) | 0.0002, 0.0001, 0.0000 | 0.0001 | 0.0001 | 0.0000 | forbidden |
| 2.490 | 2 | V3 (O p 84% and Br p 14%) | C2 (O p 97%) | 0.0025, 0.0001, 0.0001 | 0.0017 | 0.0001 | 0.0001 | weak |
| 2.502 | 2 | V6 (O p 91%) | C1 (O p 97%) | 0.0004, 0.0015, 0.0042 | 0.0003 | 0.0010 | 0.0028 | weak |
| 2.503 | 2 | V4 (O p 78% and Br p 20%) | C2 (O p 97%) | 0.0003, 0.0004, 0.0004 | 0.0002 | 0.0003 | 0.0003 | forbidden |
| 2.523 | 1 | V1 (O p 48% and Br p 48%) | C1 (O p 97%) | 0.0000, 0.0013, 0.0002 | 0.0000 | 0.0009 | 0.0002 | forbidden |
| 2.529 | 2 | V5 (O p 60% and Br p 37%) | C2 (O p 97%) | 0.0031, 0.0004, 0.0031 | 0.0020 | 0.0003 | 0.0020 | weak |

At (-0.5, -0.5, 0):

| ΔE (eV) | Spin | From | To | r² along x, y, z (Å²) | f along x | f along y | f along z | Kind |
| --- | --- | --- | --- | --- | --- | --- | --- | --- |
| 2.166 | 2 | V1 (Br p 50% and O p 48%) | C1 (O p 97%) | 0.0004, 0.0007, 0.0003 | 0.0002 | 0.0004 | 0.0001 | forbidden |
| 2.263 | 2 | V1 (Br p 50% and O p 48%) | C2 (O p 97%) | 0.0012, 0.0001, 0.0058 | 0.0007 | 0.0000 | 0.0035 | weak |
| 2.275 | 2 | V2 (O p 63% and Br p 34%) | C1 (O p 97%) | 0.0003, 0.0001, 0.0043 | 0.0002 | 0.0000 | 0.0026 | weak |
| 2.335 | 2 | V3 (O p 62% and Br p 35%) | C1 (O p 97%) | 0.0007, 0.0000, 0.0010 | 0.0004 | 0.0000 | 0.0006 | forbidden |
| 2.372 | 2 | V2 (O p 63% and Br p 34%) | C2 (O p 97%) | 0.0002, 0.0002, 0.0012 | 0.0001 | 0.0001 | 0.0008 | forbidden |
| 2.376 | 2 | V4 (O p 69% and Br p 29%) | C1 (O p 97%) | 0.0005, 0.0029, 0.0004 | 0.0003 | 0.0018 | 0.0002 | weak |
| 2.432 | 2 | V3 (O p 62% and Br p 35%) | C2 (O p 97%) | 0.0044, 0.0005, 0.0038 | 0.0028 | 0.0003 | 0.0024 | weak |
| 2.442 | 2 | V5 (O p 68% and Br p 29%) | C1 (O p 97%) | 0.0003, 0.0009, 0.0010 | 0.0002 | 0.0006 | 0.0007 | forbidden |
| 2.467 | 2 | V6 (O p 72% and Br p 25%) | C1 (O p 97%) | 0.0000, 0.0017, 0.0000 | 0.0000 | 0.0011 | 0.0000 | weak |
| 2.474 | 2 | V4 (O p 69% and Br p 29%) | C2 (O p 97%) | 0.0000, 0.0001, 0.0021 | 0.0000 | 0.0001 | 0.0014 | weak |
| 2.510 | 2 | V7 (O p 85% and Br p 13%) | C1 (O p 97%) | 0.0005, 0.0005, 0.0001 | 0.0003 | 0.0003 | 0.0001 | forbidden |
| 2.540 | 2 | V5 (O p 68% and Br p 29%) | C2 (O p 97%) | 0.0002, 0.0010, 0.0000 | 0.0001 | 0.0006 | 0.0000 | forbidden |

At Γ:

| ΔE (eV) | Spin | From | To | r² along x, y, z (Å²) | f along x | f along y | f along z | Kind |
| --- | --- | --- | --- | --- | --- | --- | --- | --- |
| 2.207 | 2 | V1 (Br p 50% and O p 47%) | C1 (O p 97%) | 0.0001, 0.0002, 0.0016 | 0.0001 | 0.0001 | 0.0009 | forbidden |
| 2.226 | 2 | V2 (O p 69% and Br p 28%) | C1 (O p 97%) | 0.0000, 0.0001, 0.0011 | 0.0000 | 0.0001 | 0.0006 | forbidden |
| 2.315 | 2 | V1 (Br p 50% and O p 47%) | C2 (O p 97%) | 0.0022, 0.0000, 0.0009 | 0.0014 | 0.0000 | 0.0006 | weak |
| 2.335 | 2 | V2 (O p 69% and Br p 28%) | C2 (O p 97%) | 0.0005, 0.0000, 0.0021 | 0.0003 | 0.0000 | 0.0013 | weak |
| 2.359 | 2 | V3 (O p 76% and Br p 22%) | C1 (O p 97%) | 0.0000, 0.0002, 0.0002 | 0.0000 | 0.0001 | 0.0001 | forbidden |
| 2.382 | 2 | V4 (O p 76% and Br p 21%) | C1 (O p 97%) | 0.0001, 0.0000, 0.0009 | 0.0001 | 0.0000 | 0.0006 | forbidden |
| 2.440 | 2 | V5 (O p 59% and Br p 38%) | C1 (O p 97%) | 0.0013, 0.0022, 0.0007 | 0.0008 | 0.0014 | 0.0004 | weak |
| 2.454 | 2 | V6 (O p 59% and Br p 38%) | C1 (O p 97%) | 0.0012, 0.0007, 0.0007 | 0.0008 | 0.0004 | 0.0004 | forbidden |
| 2.467 | 2 | V3 (O p 76% and Br p 22%) | C2 (O p 97%) | 0.0001, 0.0000, 0.0006 | 0.0001 | 0.0000 | 0.0004 | forbidden |
| 2.490 | 2 | V4 (O p 76% and Br p 21%) | C2 (O p 97%) | 0.0014, 0.0001, 0.0000 | 0.0009 | 0.0000 | 0.0000 | forbidden |
| 2.494 | 2 | V7 (O p 74% and Br p 24%) | C1 (O p 97%) | 0.0002, 0.0038, 0.0000 | 0.0001 | 0.0025 | 0.0000 | weak |
| 2.525 | 2 | V8 (O p 71% and Br p 25%) | C1 (O p 97%) | 0.0000, 0.0061, 0.0010 | 0.0000 | 0.0040 | 0.0007 | weak |

The lowest transition, at (0, -0.5, 0), goes from O p 55% and Br p 42% to O p 97%. It is forbidden. None of the transitions listed is allowed.

#### The spectrum

These are rows of VASP's imaginary part, every 0.1 eV and then every 0.5, on the 4×3×2 mesh, from just under the gap, before any shift.

```
  frequency dependent IMAGINARY DIELECTRIC FUNCTION (independent particle, no local field effects) density-density
     E(ev)      X         Y         Z        XY        YZ        ZX
    1.900000    0.000000    0.000000    0.000000    0.000000    0.000000    0.000000
    2.000000    0.000000    0.000000    0.000000    0.000000    0.000000    0.000000
    2.100000    0.000000    0.000000    0.000000    0.000000    0.000000    0.000000
    2.200000    0.004232    0.008456    0.006936   -0.003370   -0.001330   -0.000467
    2.300000    0.015840    0.006675    0.038714   -0.000082    0.005508   -0.014770
    2.400000    0.018135    0.046024    0.034265   -0.013626   -0.009174   -0.004515
    2.500000    0.029099    0.023599    0.058725   -0.004976   -0.003213   -0.012144
    2.600000    0.052586    0.127695    0.087604   -0.003418    0.039794   -0.014908
    2.700000    0.098156    0.079249    0.238294   -0.028915    0.063749   -0.072381
    2.800000    0.091789    0.054289    0.284907   -0.002961    0.016095   -0.080507
    2.900000    0.088328    0.090450    0.378313   -0.016918    0.082860   -0.040325
    3.000000    0.085377    0.120435    0.144659   -0.000227    0.029455    0.008207
    3.100000    0.208200    0.277935    0.399307    0.079700    0.169732    0.110188
    3.200000    0.275176    0.235704    0.462937    0.063083   -0.013175   -0.057023
    3.300000    0.206971    0.286815    0.576076    0.016847   -0.014523   -0.020207
    3.400000    0.298624    0.262312    0.527939    0.047702   -0.067340   -0.064438
    3.500000    0.308135    0.239676    0.514903    0.046341   -0.059612   -0.065483
    3.600000    0.371604    0.271737    0.487722    0.103909    0.071023    0.001500
    3.700000    0.297982    0.203469    0.382170    0.008882    0.015500   -0.035256
    3.800000    0.275961    0.246127    0.509089    0.033673    0.022149   -0.014656
    3.900000    0.118286    0.106651    0.336568    0.008844    0.000192   -0.009638
    4.000000    0.099524    0.103451    0.330391   -0.002355   -0.032519   -0.021157
    4.100000    0.082389    0.101211    0.332513   -0.015133   -0.015340   -0.012126
    4.200000    0.065518    0.080396    0.230579   -0.014664   -0.022501    0.010174
    4.300000    0.075533    0.086727    0.238761   -0.018413   -0.020198   -0.001389
    4.400000    0.063068    0.059444    0.157962   -0.006086   -0.007420   -0.003500
    4.500000    0.078723    0.086259    0.249282   -0.012477   -0.024445    0.035894
    4.600000    0.050714    0.033638    0.133998   -0.008918   -0.003352    0.015098
    4.700000    0.035133    0.038297    0.109285   -0.003558   -0.009741   -0.013271
    4.800000    0.127670    0.042626    0.215477    0.011455   -0.021776    0.017880
    4.900000    0.204591    0.056476    0.203424    0.003403   -0.000145    0.093888
    5.000000    0.273352    0.175814    0.327994   -0.017227   -0.016825    0.111890
    5.100000    0.294670    0.365326    0.586122   -0.010056   -0.080360    0.056153
    5.200000    0.296613    0.453582    0.686152   -0.019683   -0.009106   -0.006221
    5.300000    0.316050    0.564950    0.884472   -0.007085   -0.026532   -0.059383
    5.400000    0.401741    0.564889    0.926272    0.006637   -0.015044   -0.083662
    5.500000    0.433398    0.590476    0.868443    0.000479    0.003722   -0.018344
    5.600000    0.451433    0.634865    0.854634    0.010065    0.005518    0.004330
    5.700000    0.515175    0.733850    0.769811    0.005107    0.001092   -0.066616
    5.800000    0.751647    0.908987    0.897545   -0.018581   -0.020478   -0.113296
    5.900000    0.937119    1.068187    0.910508   -0.009253    0.045522   -0.274309
    6.000000    1.064137    1.216559    0.987109    0.003222   -0.004818   -0.256155
    6.100000    0.979870    1.167089    1.127932    0.013282    0.032684   -0.150524
    6.200000    1.116886    1.114456    1.261423   -0.007900    0.059666    0.031138
    6.300000    1.780814    1.099782    1.312609    0.007010   -0.114545    0.247712
    6.400000    1.110837    1.050951    1.235503    0.077147   -0.060943    0.049073
    6.500000    1.378015    1.181568    1.573803   -0.085602   -0.088829    0.223672
    6.600000    1.791866    1.274111    1.908178   -0.088855    0.029533    0.113838
    6.700000    1.665619    1.437496    2.284480   -0.072024    0.116954   -0.018413
    6.800000    1.630053    1.465337    1.869294   -0.056339   -0.075689    0.068918
    6.900000    2.152403    1.795280    1.929524    0.007052   -0.067853    0.076452
    7.000000    2.955709    2.063067    2.922272    0.043685   -0.044559    0.435135
    7.100000    3.276388    2.867414    2.971541    0.136859   -0.102849    0.326984
    7.200000    3.176364    2.350971    2.557406   -0.001957   -0.252681   -0.150444
    7.300000    3.737959    2.557404    3.213552   -0.154733   -0.045249   -0.434111
    7.400000    2.931995    3.060200    4.094713   -0.020641    0.226502   -0.158145
    7.500000    3.104073    3.457038    4.478328    0.317394    0.278628    0.245552
    7.600000    4.519512    5.474850    5.802939    1.034392    0.309848    0.153120
    7.700000    4.744586    4.747007    6.744022    0.109243    0.153214    0.991631
    7.800000    4.293508    4.230493    5.470069   -0.071139    0.069001    0.818965
    7.900000    3.390071    3.277849    5.047468    0.010638    0.404190   -0.009697
    8.000000    3.502828    3.455967    4.915287    0.152250   -0.637043    0.479641
    8.100000    3.915848    3.241510    3.959795   -0.031491   -0.067809   -0.378867
    8.200000    2.992468    3.790082    3.480897   -0.242630    0.137649    0.014266
    8.300000    2.937606    3.342431    3.099190   -0.093700   -0.051435   -0.085624
    8.400000    3.341705    3.455897    2.994269   -0.025662   -0.219239   -0.208656
    8.500000    2.999381    2.770263    2.559981   -0.056704   -0.016034   -0.245711
    8.600000    2.780314    2.957547    2.585960    0.000607    0.159337   -0.443753
    8.700000    2.723554    2.939517    2.768424    0.158493    0.157947   -0.334628
    8.800000    2.789932    3.373246    2.717185   -0.071890   -0.137368    0.033831
    8.900000    2.635636    3.412758    2.621297   -0.098668    0.166075   -0.087363
    9.000000    2.232015    2.904571    2.660927    0.006271    0.011951   -0.061637
    9.100000    2.139651    2.386634    2.823972    0.006541    0.062448    0.030704
    9.200000    1.516550    2.708643    1.847329   -0.022736    0.166292    0.051666
    9.300000    2.294961    2.465575    2.785261    0.041251    0.004805   -0.006408
    9.400000    1.997995    2.800160    2.114386   -0.168070    0.006077    0.036704
    9.500000    1.819965    2.133611    2.001167    0.015457    0.026167   -0.052971
    9.600000    1.840344    2.176579    1.995278    0.071382    0.008583   -0.131973
    9.700000    1.835792    2.308341    2.183558    0.000112   -0.119279   -0.182562
    9.800000    1.679684    2.093294    2.184329   -0.058215   -0.047005   -0.295953
    9.900000    1.919186    2.927049    2.462169   -0.039740   -0.310617    0.130614
   10.000000    2.414531    1.869777    1.980708   -0.046620    0.070342    0.116636
   10.100000    1.895010    1.714845    2.219269   -0.022287   -0.047830   -0.070250
   10.200000    1.856152    1.880969    2.076026   -0.001843    0.084941    0.116005
   10.300000    1.772719    1.911693    2.179547   -0.050292    0.001616    0.250776
   10.400000    1.549254    1.583830    1.941922   -0.056080    0.069807    0.140872
   10.500000    1.649189    1.855602    2.045620    0.011745    0.032980    0.085531
   10.600000    1.693766    1.875324    1.767335    0.026233    0.079977    0.055972
   10.700000    1.676789    2.201189    1.673257    0.062778    0.190313    0.114671
   10.800000    1.954776    2.012701    1.666710    0.116391    0.091433    0.209485
   10.900000    1.808004    1.890481    1.770613   -0.025261    0.036167    0.180831
   11.000000    1.708646    1.693843    1.619516    0.058761   -0.087858    0.033927
   11.100000    1.612017    1.764147    1.687042   -0.023414    0.012426    0.050053
   11.200000    1.631305    1.662700    1.806842   -0.011547    0.021679    0.175003
   11.300000    1.481776    1.632621    1.674015    0.004530   -0.032674    0.078830
   11.400000    1.496444    1.595611    1.771780    0.025702   -0.094428    0.120405
   11.500000    1.638784    1.585537    1.756120    0.049853   -0.122262    0.100183
   11.600000    1.884855    1.697652    1.825784    0.005954   -0.015312    0.213344
   11.700000    1.836440    1.609415    1.846229   -0.102107    0.046890    0.039565
   11.800000    1.792586    1.644191    1.722543    0.057913    0.076475    0.112478
   11.900000    1.675449    1.622861    1.893960    0.005391   -0.009558   -0.011106
   12.000000    1.821393    1.515227    1.908078    0.014734    0.018655   -0.005518
   12.100000    1.676809    1.471415    1.858035   -0.059255    0.022043    0.025287
   12.500000    1.431112    1.339745    1.768263    0.008187   -0.043877   -0.094120
   13.000000    1.484805    1.237540    1.392438    0.036311   -0.014627   -0.075698
   13.500000    1.398245    1.246040    1.369032   -0.017602   -0.056239    0.055942
   14.000000    1.291333    1.214490    1.266424   -0.003627    0.030283    0.018123
   14.500000    1.138155    1.172954    1.103855   -0.016428    0.046555   -0.030009
   15.000000    1.164279    1.051545    0.931732    0.015090    0.021980   -0.010278
   15.500000    4.042692    6.632995    5.002922   -2.465430    2.103677    0.438348
   16.000000    1.065119    1.061421    1.076590   -0.004026    0.026483    0.039315
   16.500000    0.989516    1.045273    1.078634    0.003874    0.014776    0.027575
   17.000000    0.935738    1.060559    1.171242    0.042180   -0.014353    0.011008
   17.500000    0.889468    0.938418    1.023877    0.051739   -0.135192   -0.017890
   18.000000    0.829410    0.918342    1.059031    0.010632    0.063129    0.018128
   18.500000    0.879518    0.921041    1.072783    0.045941    0.014920    0.008109
   19.000000    0.785966    0.861844    0.904396    0.028659    0.057618    0.062473
   19.500000    0.717362    0.788405    0.887139    0.040739    0.037463    0.049645
   20.000000    0.737614    0.801211    0.923530   -0.003042    0.077432    0.060396
   20.500000    0.607436    0.644856    0.628022    0.004857    0.010760   -0.002018
   21.000000    0.570862    0.601473    0.524797   -0.003856   -0.007943    0.010035
   21.500000    0.524377    0.517929    0.452483    0.003951   -0.003636    0.007987
   22.000000    0.470842    0.455999    0.423604   -0.000926   -0.007862    0.012921
   22.500000    0.420810    0.412729    0.382490    0.002690    0.011641   -0.005246
   23.000000    0.420028    0.398902    0.370688   -0.008441   -0.001550   -0.014299
   23.500000    0.423859    0.406943    0.391591   -0.009515    0.009708   -0.006538
```

Every transition under 30 eV was moved up by the 1.333 eV that brings the gap to HSE06's, with its dipole kept, and ε₁ was found again. That takes the mean static permittivity from 2.83 to 2.60, with principal values from 2.49 to 2.76.

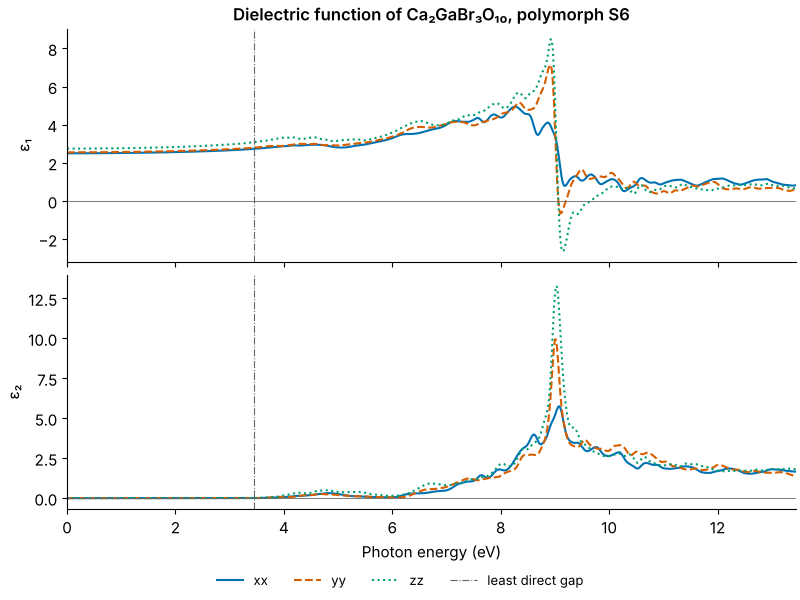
The real (top) and imaginary (bottom) diagonal parts of the dielectric tensor from independent transitions in r²SCAN+rVV10, moved up by 1.33 eV to HSE06's gap, smoothed by 0.05 eV.

The table gives the tensor that results, in the axes above, each value as a mean over 0.02 eV. The complex index is n + ik = √ε, the absorption coefficient is α = 4πk/λ, and the reflectance face on is |(√ε − 1)/(√ε + 1)|². In the table n, k and α are those of the mean of the tensor's diagonal, and R is the mean over its three principal polarisations.

| Energy (eV) | ε₁ xx | ε₁ yy | ε₁ zz | ε₁ xy | ε₁ xz | ε₁ yz | ε₂ xx | ε₂ yy | ε₂ zz | ε₂ xy | ε₂ xz | ε₂ yz | n | k | α (1/µm) | R (%) |
| --- | --- | --- | --- | --- | --- | --- | --- | --- | --- | --- | --- | --- | --- | --- | --- | --- |
| 0.0 | 2.50 | 2.55 | 2.75 | 0.02 | 0.01 | 0.04 | 0.00 | 0.00 | 0.00 | 0.00 | 0.00 | 0.00 | 1.612 | 0.000 | 0.00 | 5.5 |
| 0.5 | 2.50 | 2.56 | 2.75 | 0.02 | 0.01 | 0.04 | 0.00 | 0.00 | 0.00 | 0.00 | 0.00 | 0.00 | 1.614 | 0.000 | 0.00 | 5.5 |
| 1.0 | 2.52 | 2.57 | 2.77 | 0.02 | 0.01 | 0.04 | 0.00 | 0.00 | 0.00 | 0.00 | 0.00 | 0.00 | 1.617 | 0.000 | 0.00 | 5.6 |
| 1.5 | 2.53 | 2.59 | 2.79 | 0.02 | 0.01 | 0.04 | 0.00 | 0.00 | 0.00 | 0.00 | 0.00 | 0.00 | 1.624 | 0.000 | 0.00 | 5.7 |
| 2.0 | 2.56 | 2.62 | 2.83 | 0.02 | 0.01 | 0.04 | 0.00 | 0.00 | 0.00 | 0.00 | 0.00 | 0.00 | 1.634 | 0.000 | 0.00 | 5.8 |
| 2.5 | 2.60 | 2.66 | 2.89 | 0.02 | 0.01 | 0.05 | 0.00 | 0.00 | 0.00 | 0.00 | 0.00 | 0.00 | 1.648 | 0.000 | 0.00 | 6.0 |
| 2.6 | 2.61 | 2.67 | 2.90 | 0.02 | 0.01 | 0.05 | 0.00 | 0.00 | 0.00 | 0.00 | 0.00 | 0.00 | 1.651 | 0.000 | 0.00 | 6.0 |
| 2.7 | 2.62 | 2.68 | 2.91 | 0.02 | 0.01 | 0.05 | 0.00 | 0.00 | 0.00 | 0.00 | 0.00 | 0.00 | 1.655 | 0.000 | 0.00 | 6.1 |
| 2.8 | 2.63 | 2.69 | 2.93 | 0.02 | 0.01 | 0.05 | 0.00 | 0.00 | 0.00 | 0.00 | 0.00 | 0.00 | 1.659 | 0.000 | 0.00 | 6.1 |
| 2.9 | 2.65 | 2.70 | 2.95 | 0.02 | 0.01 | 0.05 | 0.00 | 0.00 | 0.00 | 0.00 | 0.00 | 0.00 | 1.663 | 0.000 | 0.00 | 6.2 |
| 3.0 | 2.66 | 2.72 | 2.97 | 0.02 | 0.01 | 0.05 | 0.00 | 0.00 | 0.00 | 0.00 | 0.00 | 0.00 | 1.667 | 0.000 | 0.00 | 6.3 |
| 3.1 | 2.67 | 2.73 | 2.99 | 0.02 | 0.01 | 0.05 | 0.00 | 0.00 | 0.00 | 0.00 | 0.00 | 0.00 | 1.672 | 0.000 | 0.00 | 6.3 |
| 3.2 | 2.69 | 2.75 | 3.01 | 0.02 | 0.01 | 0.05 | 0.00 | 0.00 | 0.00 | 0.00 | 0.00 | 0.00 | 1.677 | 0.000 | 0.00 | 6.4 |
| 3.3 | 2.70 | 2.76 | 3.03 | 0.02 | 0.01 | 0.05 | 0.00 | 0.00 | 0.00 | 0.00 | 0.00 | 0.00 | 1.683 | 0.000 | 0.00 | 6.5 |
| 3.4 | 2.72 | 2.78 | 3.07 | 0.02 | 0.01 | 0.05 | 0.00 | 0.00 | 0.00 | 0.00 | 0.00 | 0.00 | 1.690 | 0.000 | 0.00 | 6.6 |
| 3.5 | 2.75 | 2.81 | 3.11 | 0.02 | 0.00 | 0.05 | 0.00 | 0.01 | 0.00 | 0.00 | 0.00 | 0.00 | 1.699 | 0.001 | 0.04 | 6.7 |
| 3.6 | 2.78 | 2.84 | 3.17 | 0.02 | -0.01 | 0.06 | 0.02 | 0.01 | 0.06 | 0.00 | -0.01 | 0.01 | 1.711 | 0.009 | 0.32 | 6.9 |
| 3.7 | 2.80 | 2.88 | 3.18 | 0.02 | 0.00 | 0.05 | 0.02 | 0.02 | 0.03 | -0.01 | 0.00 | 0.00 | 1.718 | 0.008 | 0.29 | 7.0 |
| 3.8 | 2.83 | 2.86 | 3.25 | 0.03 | -0.01 | 0.06 | 0.03 | 0.06 | 0.06 | -0.01 | -0.01 | -0.01 | 1.726 | 0.014 | 0.54 | 7.1 |
| 3.9 | 2.84 | 2.91 | 3.27 | 0.03 | -0.01 | 0.11 | 0.04 | 0.09 | 0.07 | -0.01 | -0.01 | 0.01 | 1.735 | 0.019 | 0.77 | 7.2 |
| 4.0 | 2.89 | 2.90 | 3.31 | 0.02 | -0.01 | 0.08 | 0.07 | 0.05 | 0.18 | 0.00 | -0.03 | 0.03 | 1.742 | 0.028 | 1.14 | 7.3 |
| 4.1 | 2.89 | 2.91 | 3.34 | 0.05 | 0.01 | 0.04 | 0.07 | 0.08 | 0.18 | -0.02 | -0.05 | 0.04 | 1.745 | 0.033 | 1.35 | 7.4 |
| 4.2 | 2.91 | 2.98 | 3.36 | 0.05 | 0.05 | 0.05 | 0.17 | 0.09 | 0.32 | -0.03 | -0.04 | 0.04 | 1.756 | 0.055 | 2.34 | 7.6 |
| 4.3 | 2.87 | 2.97 | 3.24 | 0.06 | 0.05 | 0.02 | 0.19 | 0.21 | 0.47 | 0.02 | 0.01 | 0.01 | 1.742 | 0.082 | 3.59 | 7.4 |
| 4.4 | 2.93 | 2.99 | 3.26 | 0.11 | 0.03 | 0.04 | 0.15 | 0.20 | 0.28 | 0.08 | 0.06 | 0.07 | 1.751 | 0.060 | 2.65 | 7.5 |
| 4.5 | 2.95 | 2.98 | 3.35 | 0.01 | -0.01 | -0.04 | 0.15 | 0.17 | 0.32 | 0.05 | -0.03 | 0.00 | 1.759 | 0.060 | 2.75 | 7.6 |
| 4.6 | 2.96 | 3.04 | 3.40 | 0.02 | 0.01 | -0.06 | 0.27 | 0.25 | 0.49 | 0.05 | 0.01 | -0.05 | 1.773 | 0.094 | 4.38 | 7.9 |
| 4.7 | 2.94 | 2.93 | 3.27 | 0.05 | -0.02 | 0.06 | 0.27 | 0.26 | 0.43 | 0.02 | -0.03 | -0.02 | 1.747 | 0.091 | 4.33 | 7.5 |
| 4.8 | 2.90 | 2.92 | 3.19 | 0.01 | 0.03 | 0.05 | 0.36 | 0.24 | 0.55 | 0.06 | -0.12 | -0.04 | 1.736 | 0.111 | 5.41 | 7.4 |
| 4.9 | 2.86 | 2.91 | 3.14 | 0.03 | 0.06 | 0.11 | 0.34 | 0.22 | 0.49 | 0.05 | -0.06 | -0.01 | 1.727 | 0.101 | 5.04 | 7.2 |
| 5.0 | 2.84 | 2.91 | 3.16 | -0.02 | 0.03 | 0.04 | 0.24 | 0.20 | 0.39 | 0.02 | -0.05 | 0.04 | 1.726 | 0.080 | 4.06 | 7.2 |
| 5.1 | 2.83 | 2.96 | 3.25 | 0.01 | 0.07 | 0.04 | 0.17 | 0.14 | 0.35 | -0.01 | -0.01 | -0.02 | 1.737 | 0.063 | 3.26 | 7.3 |
| 5.2 | 2.85 | 2.97 | 3.25 | 0.01 | 0.03 | 0.06 | 0.15 | 0.13 | 0.45 | 0.01 | -0.02 | 0.02 | 1.739 | 0.070 | 3.69 | 7.4 |
| 5.3 | 2.89 | 3.00 | 3.23 | 0.00 | 0.05 | 0.07 | 0.13 | 0.11 | 0.40 | 0.00 | -0.06 | -0.03 | 1.744 | 0.061 | 3.29 | 7.4 |
| 5.4 | 2.92 | 3.03 | 3.18 | 0.01 | 0.08 | 0.04 | 0.12 | 0.12 | 0.43 | -0.02 | -0.05 | 0.00 | 1.745 | 0.064 | 3.49 | 7.4 |
| 5.5 | 2.95 | 3.05 | 3.16 | 0.03 | 0.08 | 0.06 | 0.08 | 0.12 | 0.35 | -0.02 | -0.01 | 0.02 | 1.748 | 0.053 | 2.93 | 7.4 |
| 5.6 | 3.03 | 3.11 | 3.24 | 0.02 | 0.05 | 0.06 | 0.08 | 0.07 | 0.26 | -0.01 | 0.01 | -0.02 | 1.769 | 0.039 | 2.19 | 7.7 |
| 5.7 | 3.08 | 3.16 | 3.30 | 0.03 | 0.06 | 0.07 | 0.07 | 0.07 | 0.24 | -0.01 | 0.00 | 0.00 | 1.783 | 0.035 | 2.01 | 7.9 |
| 5.8 | 3.13 | 3.23 | 3.37 | 0.03 | 0.06 | 0.05 | 0.06 | 0.06 | 0.19 | -0.01 | 0.01 | -0.01 | 1.801 | 0.028 | 1.66 | 8.2 |
| 5.9 | 3.21 | 3.28 | 3.48 | 0.03 | 0.05 | 0.08 | 0.04 | 0.04 | 0.12 | -0.01 | 0.01 | -0.01 | 1.823 | 0.018 | 1.07 | 8.5 |
| 6.0 | 3.29 | 3.37 | 3.55 | 0.03 | 0.06 | 0.07 | 0.06 | 0.05 | 0.13 | 0.00 | 0.00 | 0.00 | 1.845 | 0.022 | 1.32 | 8.8 |
| 6.1 | 3.43 | 3.46 | 3.73 | 0.04 | 0.09 | 0.07 | 0.08 | 0.03 | 0.12 | 0.00 | 0.04 | -0.01 | 1.882 | 0.020 | 1.26 | 9.4 |
| 6.2 | 3.50 | 3.59 | 3.86 | 0.03 | 0.09 | 0.09 | 0.19 | 0.05 | 0.23 | 0.01 | 0.09 | -0.01 | 1.910 | 0.041 | 2.60 | 9.8 |
| 6.3 | 3.51 | 3.77 | 4.03 | 0.02 | 0.02 | 0.06 | 0.29 | 0.11 | 0.33 | -0.01 | 0.11 | 0.01 | 1.942 | 0.063 | 4.01 | 10.3 |
| 6.4 | 3.52 | 3.86 | 4.15 | 0.04 | -0.06 | 0.06 | 0.29 | 0.27 | 0.46 | -0.02 | 0.08 | -0.02 | 1.962 | 0.087 | 5.63 | 10.6 |
| 6.5 | 3.56 | 3.89 | 4.19 | 0.04 | -0.09 | 0.09 | 0.29 | 0.41 | 0.63 | -0.01 | 0.02 | 0.00 | 1.974 | 0.113 | 7.42 | 10.8 |
| 6.6 | 3.64 | 3.87 | 4.15 | 0.06 | -0.06 | 0.09 | 0.31 | 0.54 | 0.88 | -0.01 | -0.05 | -0.02 | 1.977 | 0.146 | 9.78 | 11.0 |
| 6.7 | 3.73 | 3.83 | 4.03 | 0.06 | -0.01 | 0.11 | 0.37 | 0.56 | 0.92 | 0.00 | -0.08 | -0.02 | 1.972 | 0.156 | 10.59 | 11.0 |
| 6.8 | 3.78 | 3.90 | 3.96 | 0.05 | 0.05 | 0.12 | 0.42 | 0.57 | 0.90 | 0.00 | -0.04 | 0.00 | 1.976 | 0.160 | 11.01 | 11.0 |
| 6.9 | 3.85 | 3.96 | 3.97 | 0.05 | 0.00 | 0.11 | 0.45 | 0.62 | 0.86 | 0.01 | 0.01 | 0.00 | 1.988 | 0.162 | 11.31 | 11.2 |
| 7.0 | 4.00 | 4.06 | 4.04 | 0.04 | -0.06 | 0.10 | 0.47 | 0.69 | 0.79 | 0.01 | -0.03 | 0.00 | 2.015 | 0.161 | 11.43 | 11.6 |
| 7.1 | 4.19 | 4.14 | 4.23 | 0.03 | -0.04 | 0.10 | 0.60 | 0.82 | 0.83 | 0.01 | -0.12 | 0.00 | 2.055 | 0.183 | 13.18 | 12.2 |
| 7.2 | 4.25 | 4.17 | 4.25 | 0.05 | -0.07 | 0.16 | 0.83 | 0.96 | 0.88 | 0.00 | -0.21 | -0.01 | 2.066 | 0.216 | 15.74 | 12.5 |
| 7.3 | 4.18 | 4.18 | 4.40 | 0.07 | 0.11 | 0.10 | 0.92 | 1.08 | 0.87 | 0.00 | -0.23 | -0.01 | 2.075 | 0.231 | 17.10 | 12.7 |
| 7.4 | 4.12 | 4.00 | 4.52 | 0.01 | 0.26 | 0.14 | 1.06 | 1.24 | 1.18 | 0.03 | -0.21 | -0.02 | 2.072 | 0.280 | 20.98 | 12.9 |
| 7.5 | 4.25 | 3.98 | 4.47 | 0.08 | 0.38 | 0.07 | 1.10 | 1.23 | 1.17 | -0.03 | -0.17 | 0.12 | 2.077 | 0.282 | 21.41 | 13.0 |
| 7.6 | 4.54 | 4.09 | 4.71 | 0.06 | 0.38 | 0.04 | 1.42 | 1.13 | 1.33 | 0.04 | 0.21 | -0.15 | 2.131 | 0.303 | 23.32 | 13.8 |
| 7.7 | 4.01 | 4.08 | 4.68 | 0.02 | 0.14 | 0.15 | 1.42 | 1.30 | 1.37 | 0.07 | 0.11 | -0.03 | 2.089 | 0.327 | 25.49 | 13.4 |
| 7.8 | 4.46 | 4.17 | 5.01 | -0.02 | 0.22 | 0.18 | 1.33 | 1.55 | 1.50 | -0.22 | 0.18 | -0.05 | 2.159 | 0.338 | 26.74 | 14.4 |
| 7.9 | 4.52 | 4.40 | 5.15 | 0.09 | 0.02 | 0.31 | 1.77 | 1.48 | 1.77 | -0.12 | 0.12 | -0.04 | 2.199 | 0.380 | 30.46 | 15.2 |
| 8.0 | 4.35 | 4.63 | 5.06 | 0.09 | 0.12 | 0.21 | 1.86 | 1.38 | 2.27 | -0.14 | 0.02 | 0.17 | 2.203 | 0.417 | 33.80 | 15.6 |
| 8.1 | 4.60 | 4.63 | 4.82 | 0.22 | 0.10 | 0.03 | 1.73 | 1.68 | 2.01 | -0.09 | 0.09 | 0.04 | 2.203 | 0.410 | 33.63 | 15.5 |
| 8.2 | 4.87 | 4.68 | 5.12 | 0.13 | 0.22 | 0.15 | 2.08 | 1.70 | 2.01 | 0.10 | -0.02 | -0.10 | 2.253 | 0.428 | 35.61 | 16.3 |
| 8.3 | 4.98 | 5.16 | 5.75 | 0.22 | 0.31 | 0.19 | 2.60 | 1.84 | 2.47 | 0.02 | 0.29 | -0.15 | 2.352 | 0.489 | 41.13 | 18.0 |
| 8.4 | 4.66 | 5.01 | 5.53 | 0.21 | -0.06 | 0.18 | 3.06 | 2.83 | 3.37 | 0.02 | 0.38 | -0.18 | 2.345 | 0.658 | 56.02 | 19.3 |
| 8.5 | 4.65 | 4.77 | 5.39 | 0.30 | -0.38 | 0.39 | 3.19 | 2.78 | 2.64 | -0.01 | -0.13 | -0.29 | 2.307 | 0.622 | 53.55 | 18.6 |
| 8.6 | 4.01 | 4.78 | 5.39 | 0.12 | -0.28 | 0.79 | 4.11 | 2.85 | 3.08 | 0.02 | -0.18 | -0.20 | 2.293 | 0.730 | 63.65 | 19.7 |
| 8.7 | 3.22 | 5.48 | 6.42 | 0.25 | 0.85 | 1.05 | 2.92 | 2.44 | 3.43 | -0.01 | -0.33 | -0.03 | 2.331 | 0.629 | 55.45 | 19.2 |
| 8.8 | 3.66 | 5.71 | 7.37 | 0.61 | 0.75 | 1.39 | 3.49 | 3.24 | 5.69 | -0.14 | 0.58 | 0.27 | 2.503 | 0.828 | 73.83 | 22.4 |
| 8.9 | 4.62 | 7.66 | 8.45 | 1.36 | 0.60 | 2.35 | 4.39 | 5.15 | 5.86 | 0.94 | -0.10 | 0.35 | 2.785 | 0.921 | 83.12 | 26.3 |
| 9.0 | 3.62 | 5.83 | 7.08 | 0.19 | 0.54 | 2.08 | 5.03 | 17.64 | 20.59 | 2.48 | 2.89 | 13.10 | 3.236 | 2.227 | 203.19 | 35.6 |
| 9.1 | 1.12 | -1.27 | -4.79 | -1.57 | -0.04 | -2.45 | 6.51 | 5.46 | 10.55 | 0.08 | 0.00 | -2.09 | 1.738 | 2.160 | 199.26 | 43.8 |
| 9.2 | 0.67 | -0.44 | -2.82 | -0.49 | -0.79 | -0.86 | 3.97 | 4.06 | 5.84 | 0.62 | -0.21 | -0.31 | 1.386 | 1.668 | 155.52 | 34.1 |
| 9.3 | 1.35 | 1.02 | -0.26 | -0.29 | -0.37 | -0.81 | 3.52 | 3.37 | 4.10 | 0.32 | 0.00 | -0.09 | 1.488 | 1.231 | 115.99 | 23.8 |
| 9.4 | 1.67 | 1.41 | -0.71 | -0.49 | -0.78 | -0.15 | 3.55 | 3.27 | 4.53 | 0.13 | -0.16 | 0.15 | 1.526 | 1.240 | 118.17 | 24.2 |
| 9.5 | 0.99 | 2.02 | -0.27 | -0.35 | -0.23 | -0.39 | 3.11 | 3.38 | 3.27 | -0.17 | -0.13 | 0.07 | 1.464 | 1.111 | 106.93 | 21.5 |
| 9.6 | 1.29 | 1.07 | -0.26 | 0.00 | -0.12 | -0.44 | 2.80 | 3.59 | 3.25 | -0.21 | -0.36 | 0.32 | 1.413 | 1.138 | 110.77 | 21.1 |
| 9.7 | 1.33 | 1.13 | -0.01 | -0.09 | -0.20 | -0.25 | 3.01 | 3.15 | 2.75 | 0.07 | 0.05 | -0.13 | 1.396 | 1.063 | 104.52 | 19.7 |
| 9.8 | 0.85 | 1.23 | 0.24 | -0.09 | -0.30 | -0.08 | 3.28 | 3.08 | 2.66 | 0.00 | -0.15 | -0.06 | 1.392 | 1.079 | 107.14 | 19.7 |
| 9.9 | 0.96 | 1.12 | 0.36 | -0.12 | -0.21 | -0.08 | 2.55 | 3.06 | 2.45 | 0.08 | -0.24 | 0.15 | 1.345 | 0.998 | 100.15 | 17.5 |
| 10.0 | 1.03 | 1.41 | 0.68 | -0.05 | -0.07 | -0.19 | 2.51 | 2.84 | 2.58 | 0.03 | -0.22 | 0.13 | 1.393 | 0.949 | 96.14 | 16.0 |
| 10.1 | 1.08 | 1.35 | 0.68 | -0.13 | 0.16 | -0.29 | 2.88 | 3.45 | 2.78 | -0.03 | -0.31 | -0.06 | 1.457 | 1.043 | 106.73 | 18.3 |
| 10.2 | 0.90 | 1.44 | 0.84 | -0.13 | -0.11 | -0.05 | 3.31 | 3.47 | 3.23 | 0.02 | -0.32 | -0.08 | 1.509 | 1.105 | 114.19 | 19.8 |
| 10.3 | 0.54 | 0.84 | 0.76 | -0.01 | 0.12 | -0.16 | 2.15 | 3.11 | 2.48 | -0.02 | -0.09 | 0.09 | 1.303 | 0.991 | 103.43 | 17.1 |
| 10.4 | 0.73 | 0.91 | 0.58 | -0.14 | 0.10 | -0.05 | 2.03 | 2.31 | 2.91 | -0.03 | 0.06 | -0.06 | 1.278 | 0.946 | 99.68 | 15.9 |
| 10.5 | 0.76 | 0.84 | 0.39 | 0.11 | -0.06 | 0.03 | 1.78 | 2.93 | 2.01 | -0.12 | 0.02 | 0.05 | 1.224 | 0.915 | 97.35 | 15.4 |
| 10.6 | 1.34 | 0.61 | 1.09 | 0.00 | -0.13 | -0.14 | 2.20 | 2.53 | 2.64 | 0.10 | -0.10 | 0.01 | 1.356 | 0.906 | 97.33 | 15.1 |
| 10.7 | 1.06 | 0.74 | 0.37 | -0.14 | 0.07 | -0.08 | 2.31 | 2.93 | 2.55 | -0.03 | -0.20 | 0.08 | 1.307 | 0.993 | 107.68 | 17.2 |
| 10.8 | 0.85 | 0.25 | 0.49 | 0.13 | -0.06 | -0.04 | 2.08 | 2.79 | 2.20 | -0.05 | -0.02 | -0.08 | 1.213 | 0.971 | 106.32 | 16.9 |
| 10.9 | 0.80 | 0.24 | 0.52 | 0.02 | -0.03 | -0.12 | 2.24 | 2.52 | 2.21 | 0.02 | -0.09 | 0.06 | 1.204 | 0.964 | 106.53 | 16.9 |
| 11.0 | 0.94 | 0.67 | 0.89 | -0.05 | 0.01 | -0.20 | 1.78 | 2.28 | 1.90 | 0.08 | -0.21 | 0.01 | 1.223 | 0.813 | 90.66 | 12.7 |
| 11.1 | 0.96 | 0.40 | 0.76 | -0.08 | 0.12 | -0.05 | 1.78 | 2.20 | 1.95 | -0.06 | -0.25 | -0.06 | 1.184 | 0.834 | 93.84 | 13.5 |
| 11.2 | 1.11 | 0.73 | 0.74 | -0.08 | 0.33 | -0.10 | 1.77 | 1.66 | 1.99 | -0.03 | -0.06 | 0.03 | 1.196 | 0.756 | 85.84 | 11.7 |
| 11.3 | 1.17 | 0.54 | 0.84 | -0.07 | 0.12 | -0.02 | 1.69 | 1.81 | 1.80 | 0.01 | -0.01 | 0.04 | 1.185 | 0.746 | 85.42 | 11.4 |
| 11.4 | 0.96 | 0.61 | 0.83 | 0.00 | 0.17 | -0.14 | 1.98 | 1.77 | 2.20 | -0.05 | -0.10 | -0.01 | 1.213 | 0.819 | 94.64 | 13.0 |
| 11.5 | 0.81 | 0.78 | 0.65 | -0.03 | 0.25 | 0.02 | 1.90 | 1.69 | 2.06 | -0.07 | 0.09 | -0.07 | 1.178 | 0.800 | 93.23 | 12.6 |
| 11.6 | 0.75 | 0.75 | 0.69 | 0.00 | 0.22 | -0.03 | 1.82 | 1.84 | 2.25 | -0.07 | 0.20 | 0.02 | 1.190 | 0.828 | 97.38 | 13.2 |
| 11.7 | 0.91 | 0.79 | 0.64 | -0.03 | 0.07 | -0.01 | 1.66 | 1.82 | 2.08 | 0.01 | 0.18 | 0.01 | 1.181 | 0.785 | 93.05 | 12.0 |
| 11.8 | 1.03 | 0.96 | 0.61 | 0.05 | 0.03 | 0.00 | 1.63 | 1.88 | 2.03 | -0.05 | 0.08 | 0.04 | 1.205 | 0.766 | 91.63 | 11.6 |
| 11.9 | 1.20 | 1.03 | 0.60 | 0.06 | 0.02 | 0.00 | 1.58 | 1.86 | 1.79 | 0.00 | 0.14 | 0.05 | 1.209 | 0.722 | 87.06 | 10.7 |
| 12.0 | 1.15 | 0.93 | 0.64 | 0.01 | 0.06 | 0.02 | 1.63 | 2.13 | 1.68 | 0.10 | 0.09 | 0.13 | 1.212 | 0.749 | 91.11 | 11.2 |
| 12.1 | 1.27 | 0.66 | 0.70 | 0.02 | 0.09 | -0.14 | 1.74 | 1.96 | 1.65 | 0.05 | 0.13 | 0.14 | 1.195 | 0.746 | 91.48 | 11.4 |
| 12.2 | 1.05 | 0.60 | 0.83 | -0.06 | 0.01 | -0.17 | 1.84 | 1.76 | 1.64 | -0.02 | 0.15 | 0.04 | 1.175 | 0.742 | 91.78 | 11.2 |
| 12.3 | 0.89 | 0.64 | 0.77 | -0.01 | -0.10 | -0.11 | 1.83 | 1.74 | 1.69 | 0.05 | 0.07 | -0.09 | 1.157 | 0.758 | 94.44 | 11.5 |
| 12.4 | 0.84 | 0.63 | 0.82 | -0.07 | -0.02 | -0.01 | 1.81 | 1.88 | 1.78 | 0.01 | 0.05 | 0.01 | 1.170 | 0.779 | 97.87 | 12.0 |
| 12.5 | 0.93 | 0.65 | 0.85 | -0.02 | 0.07 | -0.10 | 1.54 | 1.63 | 1.70 | -0.03 | 0.07 | 0.07 | 1.146 | 0.708 | 89.75 | 10.3 |
| 12.6 | 0.99 | 0.71 | 0.84 | -0.01 | 0.01 | -0.14 | 1.53 | 1.63 | 1.68 | -0.01 | 0.08 | -0.01 | 1.156 | 0.699 | 89.21 | 10.1 |
| 12.7 | 1.09 | 0.64 | 0.87 | 0.00 | -0.02 | -0.11 | 1.63 | 1.83 | 1.89 | -0.01 | 0.22 | -0.06 | 1.193 | 0.746 | 96.07 | 11.2 |
| 12.8 | 1.11 | 0.65 | 0.81 | -0.01 | -0.04 | -0.04 | 1.72 | 1.66 | 1.75 | 0.01 | 0.07 | -0.13 | 1.177 | 0.727 | 94.26 | 10.8 |
| 12.9 | 1.24 | 0.71 | 0.93 | -0.07 | 0.02 | 0.06 | 1.73 | 1.60 | 1.73 | 0.03 | 0.17 | -0.09 | 1.205 | 0.699 | 91.39 | 10.0 |
| 13.0 | 1.03 | 0.71 | 0.83 | -0.07 | -0.17 | 0.04 | 1.80 | 1.57 | 1.87 | -0.08 | 0.09 | 0.04 | 1.183 | 0.737 | 97.15 | 11.0 |
| 13.1 | 0.96 | 0.73 | 0.77 | 0.06 | -0.07 | 0.01 | 1.83 | 1.60 | 1.85 | -0.01 | 0.10 | 0.07 | 1.175 | 0.749 | 99.51 | 11.2 |
| 13.2 | 0.87 | 0.62 | 0.84 | -0.04 | -0.19 | -0.09 | 1.84 | 1.64 | 1.86 | 0.04 | 0.08 | 0.06 | 1.166 | 0.763 | 102.05 | 11.7 |
| 13.3 | 0.91 | 0.55 | 0.76 | -0.03 | -0.09 | -0.03 | 1.75 | 1.58 | 1.87 | -0.02 | 0.03 | -0.01 | 1.145 | 0.757 | 102.04 | 11.6 |
| 13.4 | 0.81 | 0.60 | 0.69 | -0.08 | -0.11 | -0.05 | 1.65 | 1.38 | 1.79 | -0.01 | 0.04 | 0.03 | 1.107 | 0.725 | 98.45 | 10.9 |
| 13.5 | 0.74 | 0.52 | 0.59 | 0.02 | -0.15 | -0.07 | 1.64 | 1.41 | 1.71 | -0.09 | -0.02 | -0.03 | 1.076 | 0.737 | 100.86 | 11.4 |
| 14.0 | 0.93 | 0.72 | 0.53 | 0.02 | -0.06 | -0.05 | 1.43 | 1.36 | 1.58 | 0.05 | -0.05 | -0.02 | 1.084 | 0.673 | 95.45 | 9.7 |
| 14.5 | 0.79 | 0.77 | 0.66 | 0.01 | 0.07 | -0.03 | 1.43 | 1.27 | 1.39 | 0.07 | -0.08 | 0.00 | 1.070 | 0.636 | 93.54 | 8.8 |
| 15.0 | 0.89 | 0.89 | 0.54 | -0.02 | -0.05 | 0.01 | 1.41 | 1.32 | 1.35 | 0.03 | 0.03 | 0.04 | 1.080 | 0.630 | 95.72 | 8.7 |
| 15.5 | 0.80 | 0.82 | 0.64 | -0.02 | -0.03 | -0.01 | 1.21 | 1.14 | 1.25 | 0.01 | -0.05 | 0.03 | 1.042 | 0.576 | 90.55 | 7.5 |
| 16.0 | 0.96 | 0.94 | 0.65 | -0.01 | -0.02 | 0.00 | 1.15 | 1.07 | 1.05 | -0.02 | 0.01 | 0.01 | 1.056 | 0.516 | 83.73 | 6.1 |
| 16.5 | 1.48 | 1.40 | 1.17 | -0.03 | 0.06 | 0.02 | 1.15 | 1.18 | 1.13 | 0.00 | -0.02 | 0.07 | 1.250 | 0.461 | 77.04 | 5.3 |
| 17.0 | -0.70 | -0.52 | -0.28 | 0.23 | 0.09 | 0.14 | 1.56 | 1.32 | 1.05 | -0.12 | -0.04 | -0.04 | 0.672 | 0.976 | 168.14 | 27.8 |
| 17.5 | 0.31 | 0.36 | 0.49 | 0.03 | 0.05 | 0.00 | 1.05 | 1.00 | 1.04 | 0.00 | 0.04 | 0.00 | 0.861 | 0.598 | 106.16 | 10.0 |
| 18.0 | 0.31 | 0.43 | 0.55 | 0.01 | 0.02 | 0.01 | 0.93 | 1.06 | 1.08 | 0.01 | 0.05 | 0.03 | 0.877 | 0.581 | 106.03 | 9.3 |
| 18.5 | 0.46 | 0.47 | 0.55 | 0.03 | -0.02 | -0.05 | 0.98 | 1.04 | 1.11 | 0.07 | -0.01 | -0.03 | 0.908 | 0.575 | 107.85 | 8.6 |
| 19.0 | 0.49 | 0.54 | 0.60 | -0.01 | 0.00 | 0.05 | 0.86 | 0.91 | 1.06 | 0.03 | 0.05 | -0.08 | 0.904 | 0.521 | 100.35 | 7.2 |
| 19.5 | 0.53 | 0.53 | 0.49 | 0.02 | 0.01 | 0.06 | 0.85 | 0.93 | 0.98 | 0.03 | 0.03 | 0.01 | 0.885 | 0.518 | 102.42 | 7.4 |
| 20.0 | 0.51 | 0.48 | 0.42 | -0.02 | 0.06 | 0.02 | 0.80 | 0.86 | 1.03 | 0.01 | 0.04 | 0.05 | 0.861 | 0.520 | 105.44 | 7.8 |
| 20.5 | 0.46 | 0.37 | 0.23 | -0.04 | -0.02 | -0.05 | 0.81 | 0.88 | 1.00 | 0.03 | 0.06 | 0.05 | 0.813 | 0.552 | 114.72 | 9.5 |
| 21.0 | 0.46 | 0.40 | 0.31 | -0.04 | -0.05 | -0.02 | 0.78 | 0.81 | 0.95 | 0.00 | 0.04 | 0.07 | 0.812 | 0.522 | 111.15 | 8.7 |
| 21.5 | 0.42 | 0.40 | 0.19 | -0.03 | -0.05 | -0.05 | 0.74 | 0.77 | 0.79 | -0.01 | 0.05 | 0.04 | 0.766 | 0.501 | 109.08 | 9.2 |
| 22.0 | 0.45 | 0.37 | 0.24 | -0.01 | -0.03 | -0.05 | 0.59 | 0.67 | 0.64 | 0.01 | 0.00 | 0.02 | 0.734 | 0.431 | 96.16 | 8.3 |
| 22.5 | 0.44 | 0.38 | 0.28 | -0.02 | -0.04 | -0.04 | 0.58 | 0.61 | 0.52 | -0.01 | 0.01 | 0.00 | 0.722 | 0.392 | 89.50 | 7.6 |
| 23.0 | 0.49 | 0.41 | 0.36 | 0.00 | -0.01 | -0.03 | 0.51 | 0.50 | 0.41 | 0.01 | 0.01 | -0.01 | 0.727 | 0.327 | 76.23 | 6.0 |
| 23.5 | 0.51 | 0.46 | 0.42 | -0.01 | -0.03 | -0.01 | 0.47 | 0.46 | 0.41 | 0.00 | 0.00 | -0.01 | 0.743 | 0.298 | 71.04 | 5.0 |
| 24.0 | 0.55 | 0.50 | 0.46 | -0.02 | -0.02 | -0.02 | 0.43 | 0.42 | 0.39 | -0.02 | 0.00 | -0.01 | 0.760 | 0.270 | 65.60 | 4.2 |
| 24.5 | 0.59 | 0.56 | 0.53 | -0.01 | -0.01 | -0.01 | 0.39 | 0.39 | 0.35 | -0.01 | 0.00 | -0.01 | 0.787 | 0.239 | 59.26 | 3.2 |
| 25.0 | 0.59 | 0.60 | 0.55 | -0.02 | -0.01 | -0.01 | 0.41 | 0.38 | 0.36 | -0.01 | -0.01 | 0.01 | 0.799 | 0.239 | 60.56 | 3.0 |

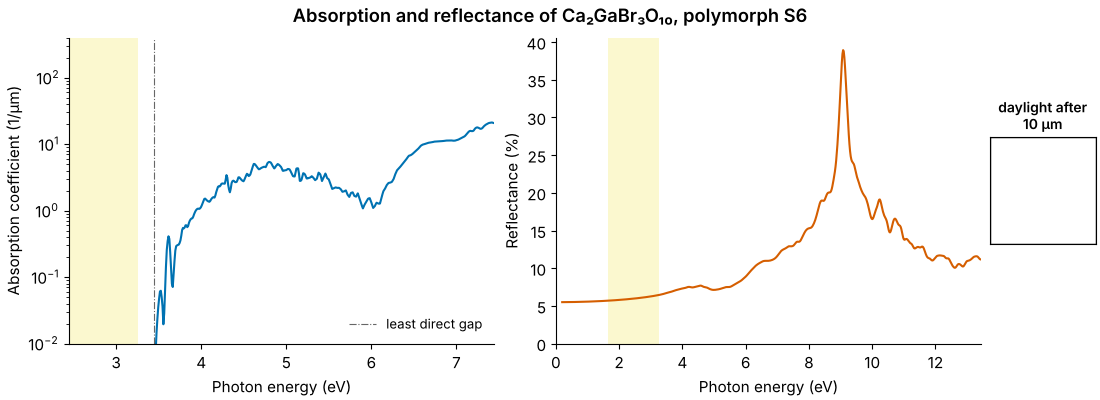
The absorption coefficient of the mean permittivity (left), and the reflectance face on as a mean over polarisations, smoothed by 0.05 eV (middle), moved up by 1.33 eV to HSE06's gap. Yellow marks the visible range. The square is the colour of daylight after 10 µm of the crystal, with no loss to reflection.

Daylight that has passed 10 µm of the crystal has the CIELAB coordinates L* 100, a* 0, b* 0, which is colourless. With no shift it has L* 81, a* 27, b* 128, which is yellow. Daylight and the eye are the CIE's standards, D65 and the observer of 1931. Excitons, which are left out, absorb below the gap, and so could colour it.

These are the most prominent peaks of the mean ε₂ between bands below 13 eV, after smoothing by 0.1 eV. The shares are those of the transitions within 0.25 eV of each, by the shells on which they start and end.

| Energy (eV) | ε₂ | Largest shares |
| --- | --- | --- |
| 4.78 | 0.33 | O p → O p 55% and Br p → O p 38% |
| 9.02 | 7.72 | O p → O p 44%, O p → Ca d 19% and Br p → Ca d 15% |

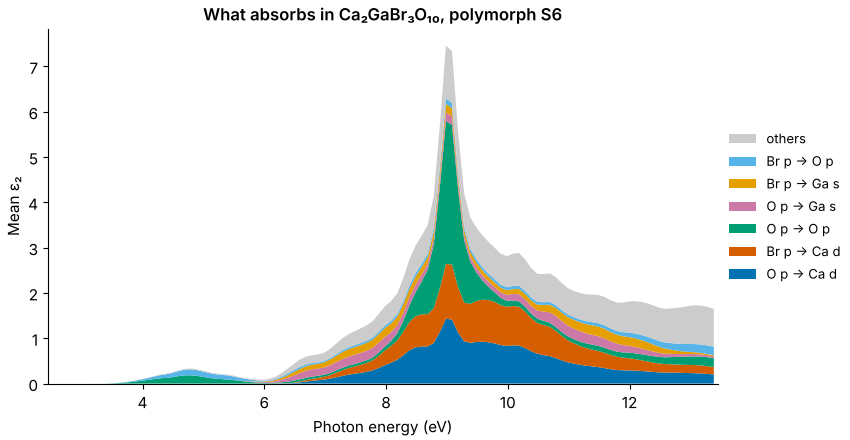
The mean ε₂, moved up by 1.33 eV to HSE06's gap, smoothed by 0.1 eV and split by the shells on which its transitions start and end. The shares are those at the coarser mesh's points, by the states' weights in the atoms' spheres.

#### Energy loss and films

A fast electron loses energy in proportion to −Im(1/ε), which peaks at a plasmon, where ε₁ passes through zero. A peak at which ε₁ stays far from zero comes from transitions between bands, and the main plasmon can lie above the range shown. Local fields, which are left out, move such peaks, and transitions above 30 eV count here only by their static part.

A free-standing film of thickness d passes the share |(1 − r²) e^(iδ) / (1 − r² e^(2iδ))|² of the light, with r = (√ε − 1)/(√ε + 1) and δ = 2π √ε d/λ. The table gives it in %, for the mean permittivity.

| Wavelength (nm) | 50 nm | 200 nm | 1000 nm |
| --- | --- | --- | --- |
| 193 | 68.4 | 24.1 | 0.2 |
| 248 | 68.8 | 39.2 | 1.5 |
| 355 | 76.4 | 97.1 | 75.1 |
| 405 | 79.0 | 81.4 | 87.6 |
| 486 | 82.7 | 81.9 | 90.6 |
| 589 | 86.6 | 97.0 | 79.7 |
| 656 | 88.6 | 100.0 | 99.8 |
| 1064 | 95.0 | 81.8 | 99.5 |
| 1550 | 97.5 | 81.2 | 98.3 |
| 2500 | 99.0 | 88.5 | 86.6 |

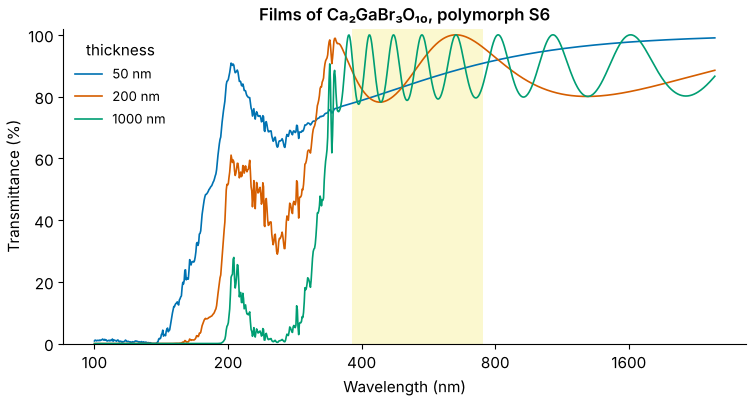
The transmittance of free-standing films of fine grains, with their interference fringes, moved up by 1.33 eV to HSE06's gap. Yellow marks the visible range.

#### Refractive index

Under the gap the principal indices are the roots of the tensor's eigenvalues, and the birefringence is the greatest less the least. The lattice's part, which lowers the index in the infrared, is left out.

| Wavelength (nm) | Least | Middle | Greatest | Mean | Birefringence |
| --- | --- | --- | --- | --- | --- |
| 405 | 1.630 | 1.650 | 1.728 | 1.670 | 0.098 |
| 486 | 1.612 | 1.631 | 1.703 | 1.649 | 0.091 |
| 589 | 1.601 | 1.619 | 1.688 | 1.636 | 0.087 |
| 656 | 1.596 | 1.615 | 1.682 | 1.631 | 0.086 |
| 1064 | 1.585 | 1.603 | 1.668 | 1.619 | 0.083 |
| 1550 | 1.582 | 1.600 | 1.664 | 1.615 | 0.082 |
| 2500 | 1.580 | 1.598 | 1.662 | 1.613 | 0.081 |
| 5000 | 1.579 | 1.597 | 1.661 | 1.612 | 0.081 |

The Abbe number is (n₅₈₉ − 1)/(n₄₈₆ − n₆₅₆) = 0.6361/0.01793 = 35. Infrared phonons and excitons, which are missing, would both lower it.

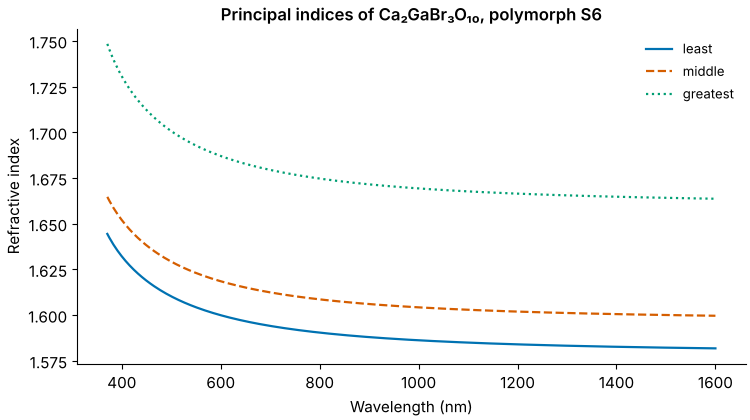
The three principal refractive indices where the crystal doesn't absorb by direct transitions, moved up by 1.33 eV to HSE06's gap. The lattice's part is left out.

Up to 2.58 eV the mean permittivity fits Sellmeier's form n² = 1.8049 + 0.7949 λ²/(λ² − 0.03121), with λ in µm, and misses by 4.6e-05 as a root mean square. From it come the group index, n − λ dn/dλ, and the dispersion of the group velocity, λ³/(2πc²) d²n/dλ². The lattice's part, which turns the dispersion negative in the infrared, is left out.

| Wavelength (nm) | Index | Group index | Dispersion (fs²/mm) |
| --- | --- | --- | --- |
| 486 | 1.649 | 1.734 | 259 |
| 589 | 1.637 | 1.689 | 185 |
| 656 | 1.632 | 1.673 | 157 |
| 1064 | 1.619 | 1.634 | 84 |
| 1550 | 1.616 | 1.622 | 55 |
| 2500 | 1.614 | 1.616 | 33 |

#### As a solar absorber

A film of thickness d with a mirror behind it absorbs the share 1 − exp(−2αd) of each energy in the standard spectrum AM1.5G (ASTM G173, 1000 W/m²), which gives its short-circuit current J. Its dark current is taken as the emission of a perfect absorber with its gap of 3.4445 eV, without spin–orbit coupling, at 300 K: J₀ = 2πq (kT)³ (x² + 2x + 2) exp(−x)/(h³c²) = 6.73e-52 mA/cm², with q the electron's charge and x the gap over kT. So a weak edge lowers the current, and isn't allowed to raise the open-circuit voltage, V = kT ln(J/J₀ + 1)/q. The efficiency is the greatest power on the diode's curve, J × V × the fill factor, over the sunlight's. All the sunlight above the gap would give 0.5 mA/cm² and 1.5%, which is Shockley and Queisser's limit. Defects, reflection and transport are left out.

| Thickness (nm) | J (mA/cm²) | Share of the light above the gap (%) | V (V) | Fill factor | Efficiency (%) |
| --- | --- | --- | --- | --- | --- |
| 50 | 0.01 | 3 | 2.935 | 0.950 | 0.0 |
| 100 | 0.03 | 5 | 2.952 | 0.950 | 0.1 |
| 200 | 0.05 | 10 | 2.969 | 0.950 | 0.1 |
| 500 | 0.11 | 21 | 2.989 | 0.951 | 0.3 |
| 1000 | 0.18 | 34 | 3.001 | 0.951 | 0.5 |
| 2000 | 0.25 | 49 | 3.011 | 0.951 | 0.7 |
| 5000 | 0.35 | 66 | 3.019 | 0.951 | 1.0 |

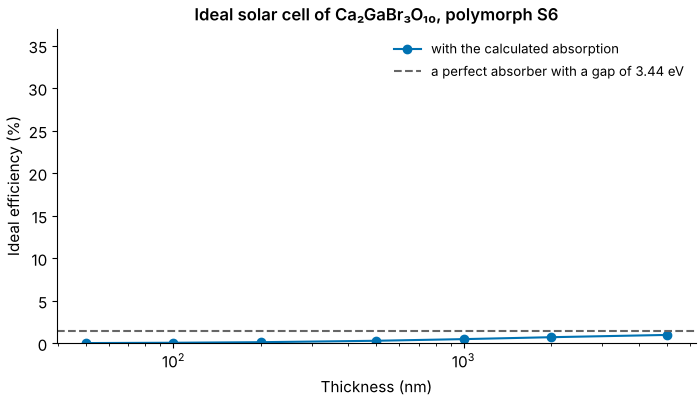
An ideal solar cell's efficiency against the film's thickness, with two passes of the light and a perfect absorber's dark current.

#### Error bars

Each value was found again from the coarser mesh's spectrum, and with the gap raised by its own error bar. Its error bar is the root of the sum of the two changes' squares. That covers the sampling of the Brillouin zone alone, and not along a₃, where both meshes have the same count. The last column has each value with r²SCAN+rVV10's own gap, and so shows how much it hangs on the functional. Neither covers excitons, local fields or the lattice's motion.

|  | Finer mesh | Coarser mesh | Gap raised by its error bar | ± | With no shift |
| --- | --- | --- | --- | --- | --- |
| Mean electronic permittivity after the shift | 2.600 | 2.589 | 2.600 | 0.011 | 2.834 |
| Least principal permittivity | 2.493 | 2.497 | 2.493 | 0.004 | 2.706 |
| Greatest principal permittivity | 2.756 | 2.733 | 2.756 | 0.023 | 3.025 |
| Mean index at 589 nm | 1.6361 | 1.6328 | 1.6361 | 0.0033 | – |
| Birefringence at 589 nm without local fields | 0.0874 | 0.0787 | 0.0874 | 0.0086 | – |
| Abbe number | 35.5 | 35.3 | 35.5 | 0.1 | – |
| Energy at which absorption first reaches 1 per µm (eV) | 3.936 | 3.879 | 3.937 | 0.056 | 2.697 |
| Absorption 0.5 eV above the least direct gap (1/µm) | 1.04 | 1.16 | 1.03 | 0.13 | 0.68 |
| Absorption 1 eV above the least direct gap (1/µm) | 3.19 | 3.77 | 3.19 | 0.58 | 2.19 |
| Ideal solar efficiency of a 500 nm film (%) | 0.31 | 0.31 | 0.31 | 0.00 | 7.99 |
| Ideal solar efficiency of a 2 µm film (%) | 0.73 | 0.72 | 0.72 | 0.01 | 13.19 |
| Solar limit of a perfect absorber with the same gap (%) | 1.51 | 1.51 | 1.50 | 0.00 | 20.46 |
| Reflectance at 589 nm (%) | 5.83 | 5.78 | 5.83 | 0.05 | 7.19 |

The error bar of HSE06's gaps is the 0.0008 eV between its two meshes, and covers the mesh alone.

#### Limits

The run with spin–orbit coupling gave no result, because the electrons didn't settle.

The shift rests on HSE06. Another hybrid can give another gap, which the error bars don't cover.

Local fields differ between the axes, so they can change the birefringence by far more than its error bar here. A self-consistent response to a field includes them, and this spectrum doesn't.

Transitions within an open shell (d–d or f–f), which are weak but can set a crystal's colour, aren't described by independent electrons. Nor are the multiplets and the pull of a hole left in such a shell, so an edge that starts on one is rough.

HSE06's gap may not have fully settled, since a run with more cycles gives a slightly different one. The error bars don't cover that.



Further known sources of error: the limited number of empty bands; the electrons' incomplete convergence.

## Carrier masses of Ca2GaBr3O10 (S6)

The bands are VASP's, in r²SCAN, with a Hubbard U where the polymorph has one.

The values are those of state S6, which stands for the polymorph.

### The bands

The cell, in Å, is the one relaxed in r²SCAN+rVV10, with 32 atoms. Tensors below are in its Cartesian frame, directions in square brackets are the nearest short multiples of its vectors, within 8°, and k-points are fractions of its reciprocal vectors.

```
    5.5234    -0.0012    -0.0279
    2.7182     7.9197     0.0626
    2.6191     1.3692    14.4887
```

The density was found in r²SCAN without spin–orbit coupling, in VASP, with plane waves to 500 eV on a 5×4×2 mesh. rVV10, which serves the forces, is left out. No Hubbard term is added. The moments were started opposed, as in the lowest of the calculated orders, and the cell ended with 4.0 μB. That state is kept at every temperature. That parts the two spins' edges by 51 meV for holes and 360 meV for electrons. Once heat disorders the moments both spins would count alike, which can double a band's effective density of states and add up to (k/e) ln 2 to the size of its Seebeck coefficient.

VASP printed these iterations, with the energy, its change and the residuals:

```
       N       E                     dE             d eps       ncg     rms          rms(c)
DAV:   1     0.282145357865E+04    0.28215E+04   -0.10285E+05 12856   0.152E+03
DAV:   2     0.114558203730E+03   -0.27069E+04   -0.26237E+04 16736   0.589E+02
DAV:   3    -0.359317585126E+03   -0.47388E+03   -0.45672E+03 21368   0.275E+02
DAV:   4    -0.395566251211E+03   -0.36249E+02   -0.33577E+02 21784   0.874E+01
DAV:   5    -0.398719131559E+03   -0.31529E+01   -0.29559E+01 22488   0.198E+01
DAV:   6    -0.399058886818E+03   -0.33976E+00   -0.33036E+00 23512   0.567E+00    0.315E+01
DAV:   7    -0.313464276728E+03    0.85595E+02   -0.20352E+01 20944   0.319E+01    0.227E+01
DAV:   8    -0.308110902481E+03    0.53534E+01   -0.44270E+01 23592   0.313E+01    0.181E+01
DAV:   9    -0.308835556524E+03   -0.72465E+00   -0.55423E+00 19672   0.100E+01    0.159E+01
DAV:  10    -0.308629350705E+03    0.20621E+00   -0.59870E+00 22456   0.134E+01    0.946E+00
DAV:  11    -0.308289607716E+03    0.33974E+00   -0.29051E+00 18592   0.683E+00    0.500E+00
DAV:  12    -0.308143818192E+03    0.14579E+00   -0.64918E-01 21968   0.364E+00    0.342E+00
DAV:  13    -0.308046023473E+03    0.97795E-01   -0.30158E-01 23864   0.244E+00    0.187E+00
DAV:  14    -0.308010528376E+03    0.35495E-01   -0.62584E-02 22072   0.115E+00    0.143E+00
DAV:  15    -0.307922726801E+03    0.87802E-01   -0.83099E-02 21128   0.217E+00    0.759E-01
DAV:  16    -0.307923081603E+03   -0.35480E-03   -0.54487E-02 21216   0.999E-01    0.607E-01
DAV:  17    -0.307902212587E+03    0.20869E-01   -0.24344E-02 20624   0.849E-01    0.484E-01
DAV:  18    -0.307891455489E+03    0.10757E-01   -0.16510E-02 20624   0.684E-01    0.585E-01
DAV:  19    -0.307889131095E+03    0.23244E-02   -0.11321E-02 21904   0.549E-01    0.364E-01
DAV:  20    -0.307888094432E+03    0.10367E-02   -0.35080E-03 20168   0.276E-01    0.269E-01
DAV:  21    -0.307888058635E+03    0.35797E-04   -0.90065E-04 18336   0.128E-01    0.212E-01
DAV:  22    -0.307887878803E+03    0.17983E-03   -0.39488E-04 15752   0.111E-01    0.134E-01
DAV:  23    -0.307887817965E+03    0.60838E-04   -0.85074E-04 18504   0.146E-01    0.361E-02
DAV:  24    -0.307887804282E+03    0.13683E-04   -0.66957E-05 10240   0.506E-02    0.209E-02
DAV:  25    -0.307887801487E+03    0.27950E-05   -0.25882E-05  9856   0.392E-02
   1 F= -.30788780E+03 E0= -.30788780E+03  d E =-.100167E-27  mag=    -4.0000
```

Transport needs the bands' slopes within a few kT of each edge, which a uniform mesh smooths over where a valley is narrow. So the levels were found on an 8×6×4 mesh. No band bends sharply enough near an edge to need a finer spacing there. The mesh has 100 distinct k-points. 41 valence and 16 conduction levels come within 1.2 eV of the edges, and BoltzTraP2 fitted each by a Fourier series that reaches 107 Å in real space. The density, the levels and the fit took 7178 s on 16 CPUs (AMD EPYC).

These are the levels in eV that VASP returned at those k-points, beginning with the nearest to either edge. V1 is the highest valence level and C1 the lowest conduction level.

| k | V3 | V2 | V1 | C1 | C2 | C3 |
| --- | --- | --- | --- | --- | --- | --- |
| (0, 0.5, 0) | −0.3303 | −0.1827 | −0.1317 | 1.9661 | 2.0793 | 2.3265 |
| (0, 0.5, 0.25) | −0.3311 | −0.1828 | −0.1326 | 1.9660 | 2.0793 | 2.3266 |
| (0, 0.5, 0.5) | −0.3318 | −0.1830 | −0.1334 | 1.9660 | 2.0795 | 2.3267 |
| (0, 0.333, 0.5) | −0.3196 | −0.1979 | −0.1517 | 1.9663 | 2.0785 | 2.3275 |
| (0, 0.333, −0.25) | −0.3188 | −0.1975 | −0.1504 | 1.9663 | 2.0782 | 2.3275 |
| (0, 0.333, 0) | −0.3186 | −0.1974 | −0.1505 | 1.9664 | 2.0781 | 2.3273 |
| (0, 0.333, 0.25) | −0.3194 | −0.1977 | −0.1517 | 1.9664 | 2.0784 | 2.3273 |
| (0, 0.167, 0.5) | −0.2864 | −0.2267 | −0.1949 | 1.9667 | 2.0763 | 2.3300 |
| (0, 0.167, −0.25) | −0.2856 | −0.2264 | −0.1939 | 1.9667 | 2.0760 | 2.3300 |
| (0, 0.167, 0) | −0.2852 | −0.2262 | −0.1948 | 1.9668 | 2.0760 | 2.3296 |
| (0, 0.167, 0.25) | −0.2859 | −0.2265 | −0.1958 | 1.9668 | 2.0762 | 2.3295 |
| (0, 0, 0) | −0.2514 | −0.2293 | −0.2230 | 1.9669 | 2.0747 | 2.3312 |
| (0, 0, 0.25) | −0.2510 | −0.2292 | −0.2227 | 1.9669 | 2.0749 | 2.3315 |
| (0, 0, 0.5) | −0.2507 | −0.2292 | −0.2224 | 1.9670 | 2.0752 | 2.3318 |
| (0.125, −0.167, 0.25) | −0.2994 | −0.2215 | −0.1844 | 1.9674 | 2.0738 | 2.3307 |
| (0.125, −0.167, 0.5) | −0.2979 | −0.2229 | −0.1849 | 1.9674 | 2.0741 | 2.3308 |
| (0.125, 0, −0.25) | −0.2651 | −0.2540 | −0.2367 | 1.9675 | 2.0741 | 2.3349 |
| (0.125, −0.333, 0.5) | −0.3258 | −0.2026 | −0.1528 | 1.9675 | 2.0762 | 2.3310 |
| (0.125, −0.333, −0.25) | −0.3275 | −0.2021 | −0.1527 | 1.9675 | 2.0763 | 2.3309 |
| (0.125, −0.167, 0) | −0.2995 | −0.2212 | −0.1853 | 1.9675 | 2.0741 | 2.3304 |
| (0.125, −0.167, −0.25) | −0.2979 | −0.2226 | −0.1858 | 1.9675 | 2.0743 | 2.3305 |
| (0.125, 0, 0) | −0.2665 | −0.2523 | −0.2379 | 1.9676 | 2.0739 | 2.3347 |
| (0.125, 0, 0.25) | −0.2680 | −0.2522 | −0.2363 | 1.9676 | 2.0737 | 2.3348 |
| (0.125, 0, 0.5) | −0.2666 | −0.2539 | −0.2351 | 1.9676 | 2.0740 | 2.3352 |
| (0.125, −0.333, 0) | −0.3272 | −0.2016 | −0.1516 | 1.9676 | 2.0761 | 2.3307 |
| (0.125, −0.333, 0.25) | −0.3255 | −0.2022 | −0.1516 | 1.9676 | 2.0759 | 2.3308 |
| (0.125, 0.167, 0.25) | −0.2877 | −0.2587 | −0.2240 | 1.9678 | 2.0756 | 2.3383 |
| (0.125, 0.167, 0.5) | −0.2864 | −0.2589 | −0.2232 | 1.9678 | 2.0759 | 2.3387 |
| (0.125, 0.167, −0.25) | −0.2877 | −0.2593 | −0.2211 | 1.9678 | 2.0760 | 2.3388 |
| (0.125, 0.167, 0) | −0.2875 | −0.2591 | −0.2218 | 1.9679 | 2.0759 | 2.3385 |
| (0.125, 0.333, −0.25) | −0.2977 | −0.2296 | −0.1745 | 1.9679 | 2.0780 | 2.3390 |
| (0.125, 0.5, 0) | −0.3224 | −0.2054 | −0.1473 | 1.9679 | 2.0780 | 2.3352 |
| (0.125, 0.5, 0.25) | −0.3215 | −0.2058 | −0.1483 | 1.9679 | 2.0778 | 2.3351 |
| (0.125, 0.5, 0.5) | −0.3227 | −0.2055 | −0.1494 | 1.9679 | 2.0780 | 2.3353 |
| (0.125, 0.5, −0.25) | −0.3235 | −0.2051 | −0.1483 | 1.9679 | 2.0782 | 2.3355 |
| (0.125, 0.333, 0) | −0.2967 | −0.2301 | −0.1741 | 1.9680 | 2.0779 | 2.3386 |
| (0.125, 0.333, 0.25) | −0.2966 | −0.2302 | −0.1758 | 1.9680 | 2.0777 | 2.3386 |
| (0.125, 0.333, 0.5) | −0.2976 | −0.2297 | −0.1762 | 1.9680 | 2.0779 | 2.3389 |
| (0.25, 0.167, −0.25) | −0.2777 | −0.2637 | −0.2323 | 1.9696 | 2.0735 | 2.3550 |
| (0.25, 0.167, 0.5) | −0.2768 | −0.2620 | −0.2345 | 1.9697 | 2.0734 | 2.3549 |
| (0.25, 0.167, 0) | −0.2786 | −0.2643 | −0.2342 | 1.9698 | 2.0736 | 2.3548 |
| (0.25, 0.167, 0.25) | −0.2774 | −0.2624 | −0.2365 | 1.9698 | 2.0735 | 2.3549 |
| (0.25, 0.333, 0.5) | −0.3034 | −0.2587 | −0.2056 | 1.9699 | 2.0750 | 2.3594 |
| (0.25, 0.333, 0) | −0.3030 | −0.2597 | −0.2021 | 1.9700 | 2.0752 | 2.3593 |
| (0.25, 0.333, 0.25) | −0.3025 | −0.2600 | −0.2047 | 1.9700 | 2.0751 | 2.3592 |
| (0.25, 0.333, −0.25) | −0.3036 | −0.2584 | −0.2029 | 1.9700 | 2.0751 | 2.3594 |
| (0.25, 0, 0.5) | −0.2810 | −0.2539 | −0.2232 | 1.9703 | 2.0713 | 2.3498 |
| (0.25, 0, −0.25) | −0.2793 | −0.2557 | −0.2251 | 1.9703 | 2.0715 | 2.3499 |
| (0.25, 0, 0) | −0.2780 | −0.2543 | −0.2277 | 1.9704 | 2.0716 | 2.3497 |
| (0.25, 0, 0.25) | −0.2798 | −0.2525 | −0.2258 | 1.9704 | 2.0714 | 2.3497 |
| (0.25, 0.5, −0.25) | −0.2983 | −0.2439 | −0.1769 | 1.9708 | 2.0747 | 2.3590 |
| (0.25, 0.5, 0) | −0.2982 | −0.2446 | −0.1751 | 1.9709 | 2.0748 | 2.3587 |
| (0.25, 0.5, 0.25) | −0.2967 | −0.2456 | −0.1765 | 1.9709 | 2.0746 | 2.3586 |
| (0.25, 0.5, 0.5) | −0.2969 | −0.2448 | −0.1782 | 1.9709 | 2.0746 | 2.3589 |
| (0.25, −0.167, −0.25) | −0.2951 | −0.2421 | −0.1931 | 1.9711 | 2.0712 | 2.3481 |
| (0.25, −0.167, 0) | −0.2957 | −0.2406 | −0.1927 | 1.9712 | 2.0713 | 2.3480 |
| (0.25, −0.167, 0.25) | −0.2961 | −0.2403 | −0.1917 | 1.9712 | 2.0711 | 2.3479 |
| (0.25, −0.167, 0.5) | −0.2956 | −0.2419 | −0.1921 | 1.9712 | 2.0709 | 2.3480 |
| (0.25, −0.333, −0.25) | −0.3055 | −0.2344 | −0.1731 | 1.9714 | 2.0729 | 2.3526 |
| (0.25, −0.333, 0) | −0.3052 | −0.2343 | −0.1716 | 1.9715 | 2.0728 | 2.3523 |
| (0.25, −0.333, 0.5) | −0.3053 | −0.2351 | −0.1732 | 1.9715 | 2.0725 | 2.3525 |
| (0.25, −0.333, 0.25) | −0.3051 | −0.2350 | −0.1717 | 1.9716 | 2.0726 | 2.3522 |
| (0.375, 0.333, 0) | −0.2914 | −0.2550 | −0.2047 | 1.9720 | 2.0716 | 2.3843 |
| (0.375, 0.333, −0.25) | −0.2908 | −0.2537 | −0.2046 | 1.9720 | 2.0716 | 2.3843 |
| (0.375, 0.333, 0.25) | −0.2928 | −0.2559 | −0.2073 | 1.9721 | 2.0717 | 2.3844 |
| (0.375, 0.333, 0.5) | −0.2922 | −0.2545 | −0.2072 | 1.9721 | 2.0718 | 2.3844 |
| (0.375, 0.5, −0.25) | −0.3031 | −0.2410 | −0.1857 | 1.9725 | 2.0713 | 2.3884 |
| (0.375, 0.5, 0) | −0.3014 | −0.2414 | −0.1840 | 1.9726 | 2.0714 | 2.3882 |
| (0.375, 0.5, 0.25) | −0.3014 | −0.2426 | −0.1855 | 1.9726 | 2.0714 | 2.3880 |
| (0.375, 0.5, 0.5) | −0.3030 | −0.2422 | −0.1872 | 1.9726 | 2.0714 | 2.3883 |
| (0.5, 0.5, 0) | −0.2902 | −0.2293 | −0.1795 | 1.9729 | 2.0699 | 2.4035 |
| (0.5, 0.5, 0.25) | −0.2915 | −0.2298 | −0.1808 | 1.9729 | 2.0700 | 2.4037 |
| (0.375, 0.167, −0.25) | −0.2758 | −0.2598 | −0.2196 | 1.9730 | 2.0704 | 2.3794 |
| (0.375, 0.167, 0) | −0.2741 | −0.2611 | −0.2229 | 1.9731 | 2.0706 | 2.3796 |
| (0.375, 0.167, 0.25) | −0.2747 | −0.2598 | −0.2243 | 1.9731 | 2.0707 | 2.3796 |
| (0.375, 0.167, 0.5) | −0.2766 | −0.2586 | −0.2210 | 1.9731 | 2.0706 | 2.3794 |
| (0.5, 0.5, 0.5) | −0.2914 | −0.2303 | −0.1821 | 1.9731 | 2.0702 | 2.4039 |
| (0.5, 0.333, 0) | −0.2893 | −0.2482 | −0.1941 | 1.9739 | 2.0695 | 2.4009 |
| (0.5, 0.333, −0.25) | −0.2898 | −0.2478 | −0.1935 | 1.9739 | 2.0697 | 2.4008 |
| (0.5, 0.333, 0.25) | −0.2909 | −0.2491 | −0.1968 | 1.9740 | 2.0695 | 2.4010 |
| (0.5, 0.333, 0.5) | −0.2915 | −0.2486 | −0.1961 | 1.9741 | 2.0696 | 2.4010 |
| (0.375, −0.333, −0.25) | −0.2925 | −0.2492 | −0.1855 | 1.9742 | 2.0700 | 2.3853 |
| (0.375, −0.333, 0) | −0.2920 | −0.2490 | −0.1833 | 1.9743 | 2.0702 | 2.3851 |
| (0.375, −0.333, 0.5) | −0.2915 | −0.2496 | −0.1852 | 1.9743 | 2.0699 | 2.3850 |
| (0.375, −0.333, 0.25) | −0.2912 | −0.2494 | −0.1830 | 1.9744 | 2.0701 | 2.3847 |
| (0.375, 0, −0.25) | −0.2838 | −0.2568 | −0.2115 | 1.9746 | 2.0690 | 2.3772 |
| (0.375, 0, 0) | −0.2817 | −0.2563 | −0.2133 | 1.9747 | 2.0691 | 2.3772 |
| (0.375, 0, 0.25) | −0.2842 | −0.2547 | −0.2119 | 1.9748 | 2.0692 | 2.3770 |
| (0.375, 0, 0.5) | −0.2861 | −0.2551 | −0.2102 | 1.9748 | 2.0691 | 2.3770 |
| (0.375, −0.167, −0.25) | −0.2914 | −0.2546 | −0.1970 | 1.9752 | 2.0688 | 2.3793 |
| (0.375, −0.167, 0) | −0.2911 | −0.2541 | −0.1960 | 1.9753 | 2.0690 | 2.3792 |
| (0.375, −0.167, 0.25) | −0.2929 | −0.2538 | −0.1944 | 1.9753 | 2.0690 | 2.3789 |
| (0.375, −0.167, 0.5) | −0.2932 | −0.2543 | −0.1954 | 1.9753 | 2.0689 | 2.3789 |
| (0.5, 0.167, 0) | −0.2805 | −0.2597 | −0.2052 | 1.9759 | 2.0685 | 2.3972 |
| (0.5, 0.167, 0.25) | −0.2813 | −0.2593 | −0.2067 | 1.9760 | 2.0686 | 2.3972 |
| (0.5, 0.167, −0.25) | −0.2819 | −0.2588 | −0.2029 | 1.9760 | 2.0688 | 2.3969 |
| (0.5, 0.167, 0.5) | −0.2828 | −0.2584 | −0.2044 | 1.9761 | 2.0688 | 2.3969 |
| (0.5, 0, 0) | −0.2731 | −0.2453 | −0.2000 | 1.9769 | 2.0681 | 2.3959 |
| (0.5, 0, 0.25) | −0.2748 | −0.2450 | −0.1990 | 1.9769 | 2.0681 | 2.3957 |
| (0.5, 0, 0.5) | −0.2763 | −0.2446 | −0.1980 | 1.9769 | 2.0683 | 2.3954 |

BoltzTraP2 returned −0.1317 eV for the valence band's top and 1.9660 eV for the conduction band's bottom. Their difference is a gap of 2.098 eV, against 2.016 eV in the run that relaxed the cell, which had rVV10 and other settings. The gap is left as it is, with no hybrid's correction.

A series can swing between its points, so 36 further k-points beside the edges were calculated and kept out of the fit:

| k | V1 calculated | V1 fitted | C1 calculated | C1 fitted |
| --- | --- | --- | --- | --- |
| (0.004, 0.322, −0.011) | −0.1535 | −0.1534 | 1.9664 | 1.9664 |
| (−0.02, 0.325, 0.028) | −0.1507 | −0.1504 | 1.9663 | 1.9664 |
| (−0.012, 0.365, −0.071) | −0.1431 | −0.1433 | 1.9662 | 1.9663 |
| (−0.051, 0.392, 0.057) | −0.1389 | −0.1391 | 1.9663 | 1.9664 |
| (0.004, 0.322, 0.239) | −0.1547 | −0.1546 | 1.9665 | 1.9665 |
| (−0.02, 0.325, 0.278) | −0.1518 | −0.1516 | 1.9663 | 1.9663 |
| (−0.012, 0.365, 0.179) | −0.1441 | −0.1443 | 1.9662 | 1.9663 |
| (−0.051, 0.392, 0.307) | −0.1401 | −0.1403 | 1.9663 | 1.9663 |
| (0.004, 0.322, 0.489) | −0.1547 | −0.1546 | 1.9664 | 1.9664 |
| (−0.02, 0.325, −0.472) | −0.1515 | −0.1513 | 1.9663 | 1.9662 |
| (−0.012, 0.365, 0.429) | −0.1448 | −0.1449 | 1.9662 | 1.9662 |
| (−0.051, 0.392, −0.443) | −0.1400 | −0.1402 | 1.9663 | 1.9663 |
| (0.004, 0.322, −0.261) | −0.1534 | −0.1533 | 1.9664 | 1.9663 |
| (−0.02, 0.325, −0.222) | −0.1503 | −0.1501 | 1.9663 | 1.9663 |
| (−0.012, 0.365, −0.321) | −0.1437 | −0.1439 | 1.9662 | 1.9662 |
| (−0.051, 0.392, −0.193) | −0.1388 | −0.1390 | 1.9664 | 1.9663 |
| (0.004, 0.488, −0.011) | −0.1319 | −0.1319 | 1.9661 | 1.9661 |
| (−0.02, 0.491, 0.028) | −0.1321 | −0.1321 | 1.9661 | 1.9661 |
| (−0.012, −0.468, −0.071) | −0.1330 | −0.1331 | 1.9661 | 1.9661 |
| (−0.051, −0.441, 0.057) | −0.1389 | −0.1391 | 1.9666 | 1.9666 |
| (0.004, 0.488, 0.239) | −0.1327 | −0.1328 | 1.9661 | 1.9660 |
| (−0.02, 0.491, 0.278) | −0.1331 | −0.1332 | 1.9661 | 1.9660 |
| (−0.012, −0.468, 0.179) | −0.1332 | −0.1333 | 1.9662 | 1.9661 |
| (−0.051, −0.441, 0.307) | −0.1398 | −0.1400 | 1.9665 | 1.9665 |
| (0.004, 0.488, 0.489) | −0.1336 | −0.1336 | 1.9660 | 1.9660 |
| (−0.02, 0.491, −0.472) | −0.1338 | −0.1338 | 1.9661 | 1.9660 |
| (−0.012, −0.468, 0.429) | −0.1344 | −0.1345 | 1.9661 | 1.9661 |
| (−0.051, −0.441, −0.443) | −0.1407 | −0.1409 | 1.9665 | 1.9665 |
| (0.129, 0.488, −0.011) | −0.1490 | −0.1490 | 1.9680 | 1.9680 |
| (0.105, 0.491, 0.028) | −0.1438 | −0.1438 | 1.9675 | 1.9675 |
| (0.113, −0.468, −0.071) | −0.1433 | −0.1436 | 1.9676 | 1.9675 |
| (0.074, −0.441, 0.057) | −0.1370 | −0.1373 | 1.9667 | 1.9667 |
| (0.129, 0.488, 0.239) | −0.1501 | −0.1500 | 1.9680 | 1.9680 |
| (0.105, 0.491, 0.278) | −0.1450 | −0.1450 | 1.9674 | 1.9674 |
| (0.113, −0.468, 0.179) | −0.1436 | −0.1438 | 1.9676 | 1.9676 |
| (0.074, −0.441, 0.307) | −0.1380 | −0.1383 | 1.9666 | 1.9666 |

Over all the bands, weighted by how near each level is to its edge, the root mean square miss is 0.7 meV. The series doesn't overshoot the calculated edges.

### Valleys and band edges

A valley is a minimum of a band's distance from the gap. Minima with a barrier of under 15 meV between them count as one valley, which is placed at a point of symmetry if it holds one, and its depth is that of its lowest point. These lie within 0.3 eV of their edge. Copies are those that symmetry makes, less any that are joined in that way, and more copies or bands hold more carriers at the same energy. Each band here holds one electron to a cell, since the two spins are counted apart.

| Carriers | k | Depth (eV) | Copies | Bands |
| --- | --- | --- | --- | --- |
| holes | (0, 0.5, 0) | 0.000 | 1 | 1 |
| holes | (0, 0.5, 0) | 0.051 | 1 | 1 |
| holes | (0.5, 0.5, 0) | 0.098 | 1 | 1 |
| holes | (0, 0, 0.5) | 0.119 | 1 | 1 |
| holes | (0, 0, 0) | 0.142 | 1 | 1 |
| holes | (0.5, 0, 0.5) | 0.197 | 1 | 1 |
| holes | (0.5, 0.5, 0.5) | 0.211 | 1 | 1 |
| holes | (0.5, 0, 0) | 0.261 | 1 | 1 |
| holes | (0.375, −0.167, −0.472) | 0.273 | 2 | 1 |
| holes | (0, 0, 0.5) | 0.273 | 1 | 1 |
| electrons | (0, 0.5, 0.5) | 0.000 | 1 | 1 |
| electrons | (0.5, 0, 0) | 0.102 | 1 | 1 |

The highest valence band is 0.11 eV wide among the calculated points, and the lowest conduction band 0.01 eV.

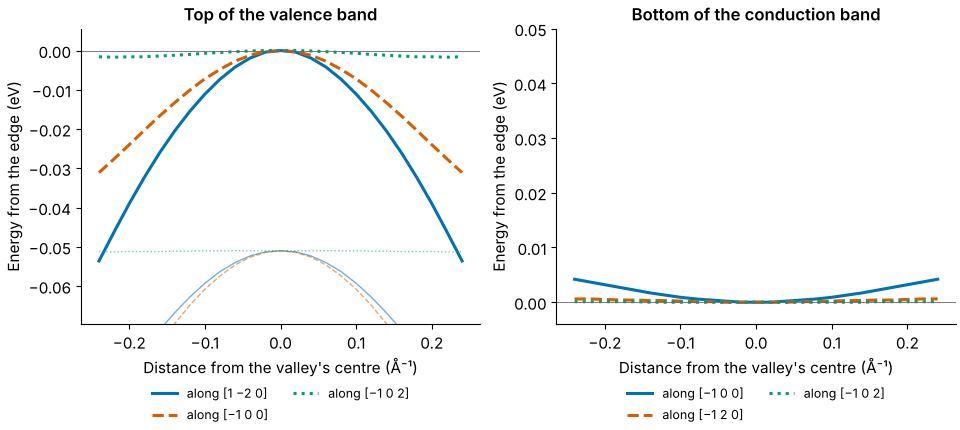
The interpolated bands of Ca2GaBr3O10 (S6) near each edge, in r²SCAN, along the three principal axes of that side's conductivity. Thick lines are the band at the edge, and thin ones any of the next three that come into view. The two panels have their own scales.

The band at the holes' edge, in eV from that edge, through k = (0, 0.5, 0):

| Distance (Å⁻¹) | Along [1 −2 0] | Along [−1 0 0] | Along [−1 0 2] |
| --- | --- | --- | --- |
| −0.24 | −0.0536 | −0.0311 | −0.0016 |
| −0.22 | −0.0462 | −0.0276 | −0.0017 |
| −0.20 | −0.0390 | −0.0240 | −0.0016 |
| −0.18 | −0.0323 | −0.0203 | −0.0016 |
| −0.16 | −0.0261 | −0.0167 | −0.0014 |
| −0.14 | −0.0205 | −0.0133 | −0.0012 |
| −0.12 | −0.0155 | −0.0101 | −0.0010 |
| −0.10 | −0.0111 | −0.0072 | −0.0007 |
| −0.08 | −0.0073 | −0.0048 | −0.0005 |
| −0.06 | −0.0042 | −0.0027 | −0.0003 |
| −0.04 | −0.0019 | −0.0012 | −0.0001 |
| −0.02 | −0.0004 | −0.0003 | 0.0000 |
| 0.00 | 0.0000 | 0.0000 | 0.0000 |
| 0.02 | −0.0004 | −0.0003 | 0.0000 |
| 0.04 | −0.0019 | −0.0012 | −0.0001 |
| 0.06 | −0.0042 | −0.0027 | −0.0003 |
| 0.08 | −0.0073 | −0.0048 | −0.0005 |
| 0.10 | −0.0111 | −0.0072 | −0.0007 |
| 0.12 | −0.0155 | −0.0101 | −0.0010 |
| 0.14 | −0.0205 | −0.0133 | −0.0012 |
| 0.16 | −0.0261 | −0.0167 | −0.0014 |
| 0.18 | −0.0323 | −0.0203 | −0.0016 |
| 0.20 | −0.0390 | −0.0240 | −0.0016 |
| 0.22 | −0.0462 | −0.0276 | −0.0017 |
| 0.24 | −0.0536 | −0.0311 | −0.0016 |

Its rise is its mean move away from the gap at ±0.04 Å⁻¹, and a parabola has m/mₑ = 3.81 eV Å² × k² over that rise. These masses are the fitted series' at this one point, and the next section's average over all the warm carriers.

| Along | Rise (meV) | Mass (mₑ) |
| --- | --- | --- |
| [1 −2 0] | 1.90 | 3.2 |
| [−1 0 0] | 1.20 | 5.1 |
| [−1 0 2] | 0.10 | flat |

The band at the electrons' edge, in eV from that edge, through k = (0, 0.5, 0.5):

| Distance (Å⁻¹) | Along [−1 0 0] | Along [−1 2 0] | Along [−1 0 2] |
| --- | --- | --- | --- |
| −0.24 | 0.0042 | 0.0006 | 0.0001 |
| −0.22 | 0.0037 | 0.0006 | 0.0001 |
| −0.20 | 0.0032 | 0.0005 | 0.0001 |
| −0.18 | 0.0027 | 0.0004 | 0.0001 |
| −0.16 | 0.0022 | 0.0004 | 0.0001 |
| −0.14 | 0.0017 | 0.0003 | 0.0000 |
| −0.12 | 0.0013 | 0.0003 | 0.0000 |
| −0.10 | 0.0009 | 0.0002 | 0.0000 |
| −0.08 | 0.0006 | 0.0001 | 0.0000 |
| −0.06 | 0.0004 | 0.0001 | 0.0000 |
| −0.04 | 0.0002 | 0.0000 | 0.0000 |
| −0.02 | 0.0000 | 0.0000 | 0.0000 |
| 0.00 | 0.0000 | 0.0000 | 0.0000 |
| 0.02 | 0.0000 | 0.0000 | 0.0000 |
| 0.04 | 0.0002 | 0.0000 | 0.0000 |
| 0.06 | 0.0004 | 0.0001 | 0.0000 |
| 0.08 | 0.0006 | 0.0001 | 0.0000 |
| 0.10 | 0.0009 | 0.0002 | 0.0000 |
| 0.12 | 0.0013 | 0.0003 | 0.0000 |
| 0.14 | 0.0017 | 0.0003 | 0.0000 |
| 0.16 | 0.0022 | 0.0004 | 0.0001 |
| 0.18 | 0.0027 | 0.0004 | 0.0001 |
| 0.20 | 0.0032 | 0.0005 | 0.0001 |
| 0.22 | 0.0037 | 0.0006 | 0.0001 |
| 0.24 | 0.0042 | 0.0006 | 0.0001 |

Its rises and masses are found in the same way.

| Along | Rise (meV) | Mass (mₑ) |
| --- | --- | --- |
| [−1 0 0] | 0.20 | flat |
| [−1 2 0] | 0.00 | flat |
| [−1 0 2] | 0.00 | flat |

### Effective masses

The mass that counts for conduction averages over every valley and band that the carriers occupy. With one time τ between collisions, σ = ne²τ/m, so the calculated σ/τ and n give the tensor 1/m without any knowledge of τ.

For holes at 300 K, BoltzTraP2 returned these densities and conductivities, with σ/τ in 10¹⁶ S/(m s):

| Fermi level into the band (eV) | Holes per cm³ | xx | xy | xz | yy | yz | zz |
| --- | --- | --- | --- | --- | --- | --- | --- |
| −0.260 | 1.22×10¹⁶ | 0.0023 | 0.0002 | 0.0000 | 0.0052 | 0.0000 | 0.0000 |
| −0.240 | 2.65×10¹⁶ | 0.0050 | 0.0004 | 0.0000 | 0.0113 | 0.0001 | 0.0001 |
| −0.220 | 5.75×10¹⁶ | 0.0108 | 0.0008 | 0.0000 | 0.0245 | 0.0002 | 0.0001 |
| −0.200 | 1.25×10¹⁷ | 0.0235 | 0.0018 | −0.0001 | 0.0530 | 0.0004 | 0.0002 |
| −0.180 | 2.70×10¹⁷ | 0.0509 | 0.0040 | −0.0002 | 0.1149 | 0.0009 | 0.0005 |
| −0.160 | 5.85×10¹⁷ | 0.1103 | 0.0086 | −0.0005 | 0.2490 | 0.0020 | 0.0011 |
| −0.140 | 1.27×10¹⁸ | 0.2387 | 0.0186 | −0.0010 | 0.5391 | 0.0043 | 0.0025 |
| −0.120 | 2.74×10¹⁸ | 0.5159 | 0.0402 | −0.0021 | 1.1656 | 0.0092 | 0.0054 |
| −0.100 | 5.93×10¹⁸ | 1.1113 | 0.0871 | −0.0046 | 2.5128 | 0.0199 | 0.0116 |
| −0.080 | 1.27×10¹⁹ | 2.3765 | 0.1883 | −0.0098 | 5.3839 | 0.0427 | 0.0248 |
| −0.060 | 2.72×10¹⁹ | 5.0071 | 0.4056 | −0.0205 | 11.3881 | 0.0902 | 0.0525 |
| −0.040 | 5.70×10¹⁹ | 10.2437 | 0.8670 | −0.0417 | 23.4788 | 0.1855 | 0.1085 |

Between those rows, the 1.0×10¹⁷ holes per cm³ of a net doping of 10¹⁷ have this σ/τ, in the same unit:

```
    0.018846     0.001463    -0.000078
    0.001463     0.042544     0.000337
   -0.000078     0.000337     0.000196
```

Dividing by ne²/mₑ = 0.2818, also in that unit, gives 1/m in 1/mₑ:

```
    0.06688     0.00519    -0.00028
    0.00519     0.15098     0.00120
   -0.00028     0.00120     0.00070
```

Its principal masses are 6.6 along [−1 2 0], 15 along [1 0 0] and over 30 along [−1 0 2]. The conductivity mass of grains side by side is their harmonic mean, 13.7 mₑ. The Fermi level lies 0.206 eV from the edge, inside the gap, where one parabolic band of free electrons would hold 8.79×10¹⁵ per cm³. The density-of-states mass is therefore (1.00×10¹⁷/8.79×10¹⁵)^(2/3) = 5.06 mₑ.

With four different tenths of the k-points left out of the fit, though never the two at the edges, the conductivity mass is 13.73, 13.74, 13.64 and 13.70. Its largest change, 0.090 mₑ, is taken as the error from the sampling.

For electrons at 300 K, BoltzTraP2 returned these densities and conductivities, with σ/τ in 10¹⁶ S/(m s):

| Fermi level into the band (eV) | Electrons per cm³ | xx | xy | xz | yy | yz | zz |
| --- | --- | --- | --- | --- | --- | --- | --- |
| −0.298 | 1.35×10¹⁶ | 0.0001 | 0.0000 | 0.0000 | 0.0000 | 0.0000 | 0.0000 |
| −0.278 | 2.92×10¹⁶ | 0.0001 | 0.0000 | 0.0000 | 0.0000 | 0.0000 | 0.0000 |
| −0.258 | 6.32×10¹⁶ | 0.0003 | 0.0000 | 0.0000 | 0.0000 | 0.0000 | 0.0000 |
| −0.238 | 1.37×10¹⁷ | 0.0006 | 0.0000 | 0.0000 | 0.0001 | 0.0000 | 0.0000 |
| −0.218 | 2.97×10¹⁷ | 0.0012 | −0.0001 | 0.0000 | 0.0002 | 0.0000 | 0.0000 |
| −0.198 | 6.44×10¹⁷ | 0.0027 | −0.0002 | 0.0000 | 0.0004 | 0.0000 | 0.0000 |
| −0.178 | 1.39×10¹⁸ | 0.0058 | −0.0004 | 0.0000 | 0.0008 | 0.0000 | 0.0000 |
| −0.158 | 3.02×10¹⁸ | 0.0125 | −0.0009 | −0.0001 | 0.0018 | 0.0000 | 0.0000 |
| −0.138 | 6.53×10¹⁸ | 0.0269 | −0.0019 | −0.0002 | 0.0039 | 0.0001 | 0.0001 |
| −0.118 | 1.41×10¹⁹ | 0.0579 | −0.0041 | −0.0003 | 0.0083 | 0.0001 | 0.0001 |
| −0.098 | 3.02×10¹⁹ | 0.1230 | −0.0086 | −0.0007 | 0.0178 | 0.0002 | 0.0003 |
| −0.078 | 6.41×10¹⁹ | 0.2555 | −0.0180 | −0.0015 | 0.0371 | 0.0005 | 0.0005 |

Between those rows, the 1.0×10¹⁷ electrons per cm³ of a net doping of 10¹⁷ have this σ/τ, in the same unit:

```
    0.000414    -0.000029    -0.000002
   -0.000029     0.000060     0.000001
   -0.000002     0.000001     0.000001
```

Dividing by ne²/mₑ = 0.2818, also in that unit, gives 1/m in 1/mₑ:

```
    0.00147    -0.00010    -0.00001
   -0.00010     0.00021     0.00000
   -0.00001     0.00000     0.00000
```

Its principal masses are over 30 along [1 0 0], over 30 along [−1 2 0] and over 30 along [−1 0 2]. The conductivity mass of grains side by side is their harmonic mean, 1780 mₑ, which says only that the band is flat and its carriers are localised. The Fermi level lies 0.246 eV from the edge, inside the gap, where one parabolic band of free electrons would hold 1.86×10¹⁵ per cm³. The density-of-states mass is therefore (1.00×10¹⁷/1.86×10¹⁵)^(2/3) = 14.3 mₑ.

With four different tenths of the k-points left out of the fit, though never the two at the edges, the conductivity mass is 1781, 1782, 1783 and 1782. Its largest change, 1.9 mₑ, is taken as the error from the sampling. BoltzTraP2's four fits and sums, for both carriers, took 23 s on 4 CPUs (AMD EPYC).

Hotter carriers reach further from the edge, where a band is no longer a parabola and other valleys begin:

| Carriers | T (K) | Lightest | Middle | Heaviest | Conductivity mass | Density-of-states mass |
| --- | --- | --- | --- | --- | --- | --- |
| holes | 300 | 6.61 | 15.0 | over 30 | 13.7 | 5.06 |
| holes | 600 | 13.7 | 28.6 | over 30 | 27.6 | 5.54 |
| holes | 900 | 22.6 | over 30 | over 30 | over 30 | 5.77 |
| electrons | 300 | over 30 | over 30 | over 30 | over 30 | 14.3 |
| electrons | 600 | over 30 | over 30 | over 30 | over 30 | 8.12 |
| electrons | 900 | over 30 | over 30 | over 30 | over 30 | 5.96 |

### The undoped crystal

A band holds carriers as N = 2(m kT/2πħ²)^(3/2) levels at its edge would, with m the density-of-states mass above. Heat then excites nᵢ = √(N_c N_v) exp(−E_g/2kT) of each kind. The gap is 2.098 eV, as these bands have it, with no hybrid's correction, which may make nᵢ too high, and is kept at its value for atoms at rest.

| T (K) | N_c (per cm³) | N_v (per cm³) | E_g/2kT | nᵢ (per cm³) | Fermi level above the valence top (eV) |
| --- | --- | --- | --- | --- | --- |
| 300 | 1.35×10²¹ | 2.86×10²⁰ | 40.57 | 1490 | 1.029 |
| 600 | 1.64×10²¹ | 9.24×10²⁰ | 20.29 | 1.91×10¹² | 1.034 |
| 900 | 1.90×10²¹ | 1.81×10²¹ | 13.52 | 2.48×10¹⁵ | 1.047 |

### Limits

A mass's error bar is its largest change when a tenth of the k-points is left out of the fit. That covers the sampling alone, and not the functional or the model. Spin–orbit coupling is left out of S6, though heavy elements make up much of a band edge in the run that relaxed the cell, so that side's mass is uncertain. Any open shell's filling is the one in which the run settled, and wasn't compared with others. No Boltzmann mobility is given. Moments that heat has disordered would scatter the carriers and change their bands, which this calculation leaves out. Whether the crystal can be doped is a question for its defects.

## Thermoelectric transport in Ca2GaBr3O10 (S6)

The bands are VASP's, in r²SCAN, with a Hubbard U where the polymorph has one.

The values are those of state S6, which stands for the polymorph. The bands, and any rates of scattering, are those of the calculation of the carriers.

### From the bands alone

The Seebeck coefficient S is the mean entropy that a carrier takes with it, over its charge. It depends on how the time between collisions changes with energy, and not on its size, so with few carriers, all of one kind, the bands nearly settle it. Rigid bands are filled to each doping. Two simple models show how much it hangs on the scattering: one time for all carriers, and a rate in proportion to the density of states, as sound waves give. σ/τ is the conductivity for each second of that one time. A mean S is tr(σS)/tr σ, in which each direction counts by its conductivity, so off-diagonal terms can put it outside the three entries shown. The second model's rate can turn the sign of S, which is that model's doing and no prediction. Where heat excites about as many carriers as the doping gives, electrons and holes cancel in S, which then hangs on the gap and on the ratio of their times.

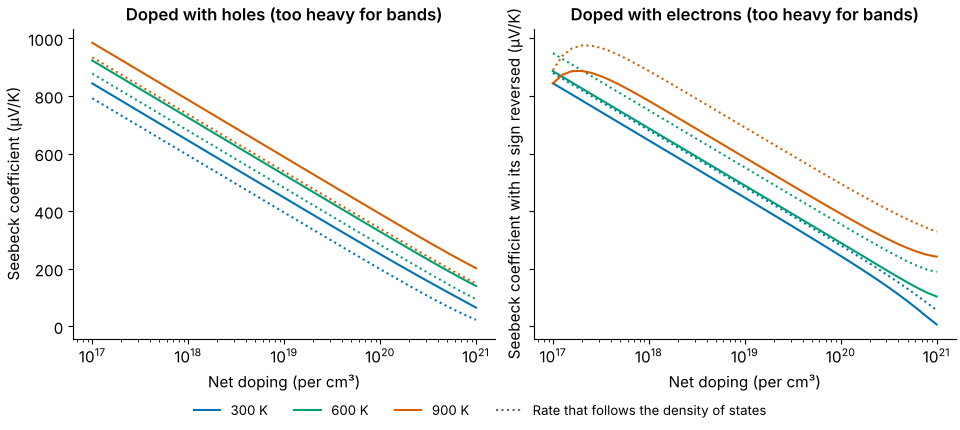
The Seebeck coefficient of Ca2GaBr3O10 (S6) from its bands alone, for grains side by side. Solid lines give every carrier the same time between collisions, and dotted ones a rate of scattering in proportion to the density of states. Where the carriers are too heavy for bands, the values are only formal.

With holes, which are too heavy for band transport, so that these are formal values, BoltzTraP2's sums give the following, with S in μV/K:

| T (K) | Net doping per cm³ | Fermi level into the band (eV) | S xx | S yy | S zz | Mean S | Mean S in the second model | σ/τ (S/(m s)) |
| --- | --- | --- | --- | --- | --- | --- | --- | --- |
| 300 | 10¹⁷ | −0.206 | +839 | +846 | +863 | +844 | +792 | 2.05×10¹⁴ |
| 300 | 3×10¹⁷ | −0.177 | +744 | +751 | +768 | +749 | +698 | 6.16×10¹⁴ |
| 300 | 10¹⁸ | −0.146 | +641 | +647 | +664 | +645 | +594 | 2.05×10¹⁵ |
| 300 | 3×10¹⁸ | −0.118 | +546 | +553 | +570 | +551 | +499 | 6.15×10¹⁵ |
| 300 | 10¹⁹ | −0.086 | +443 | +449 | +466 | +447 | +396 | 2.04×10¹⁶ |
| 300 | 3×10¹⁹ | −0.057 | +349 | +355 | +373 | +353 | +301 | 6.04×10¹⁶ |
| 300 | 10²⁰ | −0.024 | +249 | +252 | +272 | +251 | +199 | 1.92×10¹⁷ |
| 300 | 3×10²⁰ | +0.009 | +164 | +159 | +183 | +161 | +109 | 5.12×10¹⁷ |
| 300 | 10²¹ | +0.057 | +82 | +58 | +86 | +65 | +23 | 1.17×10¹⁸ |
| 600 | 10¹⁷ | −0.472 | +944 | +913 | +1022 | +923 | +878 | 1.02×10¹⁴ |
| 600 | 3×10¹⁷ | −0.415 | +849 | +818 | +927 | +829 | +783 | 3.06×10¹⁴ |
| 600 | 10¹⁸ | −0.353 | +745 | +715 | +823 | +725 | +679 | 1.02×10¹⁵ |
| 600 | 3×10¹⁸ | −0.296 | +651 | +620 | +729 | +630 | +585 | 3.06×10¹⁵ |
| 600 | 10¹⁹ | −0.234 | +547 | +516 | +625 | +527 | +481 | 1.02×10¹⁶ |
| 600 | 3×10¹⁹ | −0.177 | +453 | +422 | +531 | +432 | +387 | 3.03×10¹⁶ |
| 600 | 10²⁰ | −0.113 | +350 | +318 | +430 | +329 | +283 | 9.86×10¹⁶ |
| 600 | 3×10²⁰ | −0.053 | +260 | +224 | +344 | +236 | +191 | 2.77×10¹⁷ |
| 600 | 10²¹ | +0.021 | +171 | +124 | +268 | +141 | +95 | 7.48×10¹⁷ |
| 900 | 10¹⁷ | −0.760 | +1016 | +965 | +1127 | +985 | +934 | 6.63×10¹³ |
| 900 | 3×10¹⁷ | −0.675 | +921 | +871 | +1033 | +890 | +840 | 1.99×10¹⁴ |
| 900 | 10¹⁸ | −0.582 | +818 | +767 | +929 | +787 | +736 | 6.63×10¹⁴ |
| 900 | 3×10¹⁸ | −0.496 | +723 | +672 | +834 | +692 | +641 | 1.99×10¹⁵ |
| 900 | 10¹⁹ | −0.403 | +619 | +568 | +731 | +588 | +537 | 6.62×10¹⁵ |
| 900 | 3×10¹⁹ | −0.317 | +525 | +474 | +636 | +494 | +443 | 1.98×10¹⁶ |
| 900 | 10²⁰ | −0.223 | +422 | +371 | +534 | +391 | +340 | 6.51×10¹⁶ |
| 900 | 3×10²⁰ | −0.135 | +330 | +277 | +442 | +298 | +246 | 1.88×10¹⁷ |
| 900 | 10²¹ | −0.033 | +236 | +178 | +346 | +202 | +149 | 5.57×10¹⁷ |

With four different tenths of the k-points left out of the fit, the mean S at 300 K and 10¹⁹ holes per cm³ is +446.9, +446.9, +445.8 and +446.7.

With electrons, which are too heavy for band transport, so that these are formal values, BoltzTraP2's sums give the following, with S in μV/K:

| T (K) | Net doping per cm³ | Fermi level into the band (eV) | S xx | S yy | S zz | Mean S | Mean S in the second model | σ/τ (S/(m s)) |
| --- | --- | --- | --- | --- | --- | --- | --- | --- |
| 300 | 10¹⁷ | −0.246 | −843 | −862 | −867 | −844 | −880 | 1.58×10¹² |
| 300 | 3×10¹⁷ | −0.217 | −748 | −767 | −772 | −750 | −785 | 4.74×10¹² |
| 300 | 10¹⁸ | −0.186 | −644 | −663 | −668 | −646 | −681 | 1.58×10¹³ |
| 300 | 3×10¹⁸ | −0.158 | −549 | −569 | −574 | −551 | −587 | 4.74×10¹³ |
| 300 | 10¹⁹ | −0.127 | −445 | −465 | −470 | −447 | −483 | 1.57×10¹⁴ |
| 300 | 3×10¹⁹ | −0.098 | −350 | −369 | −375 | −352 | −387 | 4.66×10¹⁴ |
| 300 | 10²⁰ | −0.066 | −243 | −263 | −270 | −245 | −282 | 1.49×10¹⁵ |
| 300 | 3×10²⁰ | −0.034 | −138 | −161 | −172 | −141 | −181 | 3.92×10¹⁵ |
| 300 | 10²¹ | +0.016 | −2 | −50 | −90 | −7 | −57 | 6.93×10¹⁵ |
| 600 | 10¹⁷ | −0.502 | −885 | −901 | −917 | −886 | −949 | 8.42×10¹¹ |
| 600 | 3×10¹⁷ | −0.445 | −791 | −807 | −822 | −792 | −854 | 2.53×10¹² |
| 600 | 10¹⁸ | −0.383 | −687 | −703 | −719 | −688 | −750 | 8.42×10¹² |
| 600 | 3×10¹⁸ | −0.326 | −592 | −608 | −624 | −593 | −656 | 2.52×10¹³ |
| 600 | 10¹⁹ | −0.264 | −488 | −504 | −520 | −490 | −552 | 8.38×10¹³ |
| 600 | 3×10¹⁹ | −0.206 | −394 | −409 | −425 | −395 | −458 | 2.49×10¹⁴ |
| 600 | 10²⁰ | −0.142 | −289 | −305 | −322 | −290 | −355 | 8.05×10¹⁴ |
| 600 | 3×10²⁰ | −0.080 | −194 | −209 | −226 | −195 | −264 | 2.20×10¹⁵ |
| 600 | 10²¹ | +0.006 | −104 | −104 | −118 | −104 | −189 | 5.29×10¹⁵ |
| 900 | 10¹⁷ | −0.764 | −924 | −450 | −480 | −844 | −890 | 7.70×10¹¹ |
| 900 | 3×10¹⁷ | −0.679 | −886 | −796 | −778 | −872 | −969 | 2.20×10¹² |
| 900 | 10¹⁸ | −0.585 | −789 | −754 | −728 | −783 | −887 | 7.28×10¹² |
| 900 | 3×10¹⁸ | −0.500 | −695 | −665 | −638 | −690 | −794 | 2.18×10¹³ |
| 900 | 10¹⁹ | −0.407 | −591 | −562 | −535 | −586 | −691 | 7.27×10¹³ |
| 900 | 3×10¹⁹ | −0.321 | −497 | −468 | −440 | −493 | −597 | 2.17×10¹⁴ |
| 900 | 10²⁰ | −0.225 | −397 | −365 | −335 | −392 | −496 | 7.14×10¹⁴ |
| 900 | 3×10²⁰ | −0.133 | −311 | −274 | −239 | −306 | −408 | 2.07×10¹⁵ |
| 900 | 10²¹ | −0.012 | −251 | −189 | −124 | −242 | −329 | 6.41×10¹⁵ |

With four different tenths of the k-points left out of the fit, the mean S at 300 K and 10¹⁹ electrons per cm³ is −447.1, −447.1, −447.1 and −447.1.

### Limits

The error bar on a Seebeck coefficient from the bands alone is its largest change when a tenth of the k-points is left out of the fit. That covers the sampling alone, and not the functional or the model. Spin–orbit coupling is left out of S6, though heavy elements make up much of a band edge in the run that relaxed the cell, so that side's mass is uncertain. No Hubbard term is added. The moments were started opposed, as in the lowest of the calculated orders, and the cell ended with 4.0 μB. That state is kept at every temperature. That parts the two spins' edges by 51 meV for holes and 360 meV for electrons. Once heat disorders the moments both spins would count alike, which can double a band's effective density of states and add up to (k/e) ln 2 to the size of its Seebeck coefficient. Any open shell's filling is the one in which the run settled, and wasn't compared with others. No power factor is given. Moments that heat has disordered would scatter the carriers and change their bands, which this calculation leaves out. The holes are so heavy that they may hop, and the Seebeck coefficient of a band then doesn't apply. The electrons are so heavy that they may hop, and the Seebeck coefficient of a band then doesn't apply. The bands are taken as rigid, and as they are at 0 K. Whether the crystal can be doped so far, or survives these temperatures, isn't decided here.
